# Simulated properties of LiPa2Cr6CuO24, polymorph S134 (part 2 of 2)

The nominal charges in LiPa2Cr6CuO24 are Li +1, Pa +5, Cr +6, Cu +1 and O -2. A structure search gave the polymorphs and their orderings their names. “The learned potential” is the interatomic potential of that search. PET-MAD and PET-OMat are open learned potentials, and are named wherever they're used. These logs supplement a report on the compound, whose other calculations supply the inputs that aren't derived here.

S134, an ordered state, as partly relaxed in r²SCAN+rVV10 with no U, in fractional coordinates:
P1; a 5.779, b 8.743, c 9.529, α 109.5, β 92.7, γ 97.3
Li 0.193 0.079 0.025
Pa 0.805 0.341 0.662
Pa 0.119 0.666 0.328
Cr 0.276 0.300 0.369
Cr 0.651 0.705 0.621
Cr 0.736 0.317 0.042
Cr 0.235 0.070 0.685
Cr 0.689 0.936 0.304
Cr 0.183 0.689 0.947
Cu 0.717 0.934 0.965
O 0.023 0.835 0.981
O 0.206 0.121 0.249
O 0.719 0.883 0.748
O 0.888 0.165 0.006
O 0.259 0.977 0.802
O 0.671 0.025 0.182
O 0.165 0.939 0.518
O 0.762 0.070 0.470
O 0.164 0.605 0.081
O 0.281 0.439 0.283
O 0.640 0.563 0.705
O 0.762 0.401 0.909
O 0.895 0.811 0.259
O 0.453 0.767 0.949
O 0.537 0.316 0.452
O 0.858 0.669 0.503
O 0.827 0.461 0.210
O 0.486 0.188 0.688
O 0.029 0.193 0.732
O 0.437 0.819 0.301
O 0.076 0.338 0.491
O 0.097 0.543 0.779
O 0.467 0.247 0.039
O 0.393 0.692 0.535
Li has 5 O at 1.98–2.13 Å; Pa has 8 O at 2.15–2.45 Å; Cr has 4 O at 1.59–1.69 Å; Cu has 5 O at 1.94–2.09 Å.
By those neighbours, no two Li share an anion; no two Pa share an anion; no two Cr share an anion; no two Cu share an anion. All the bonds between cations and anions together form a three-dimensional network.

A calculation below may use another cell or other axes, or relax the structure again.

## Band edges against the vacuum of LiPa₂Cr₆CuO₂₄, polymorph S134

### Set-up

The slabs are cut from polymorph S134, as DFT relaxed it. The slabs are those of the surface energies, with the same indices.

A crystal's levels have no zero of their own, so a slab ties them to the vacuum. A thin slab's own levels are moved by its faces and by confinement, so the crystal's edges are carried into it instead, by the potential at the cores of the atoms in its middle. The ionisation energy runs from the valence top to the vacuum, and the electron affinity from the conduction bottom. Both depend on the face, through its dipole.

### The crystal

In r²SCAN+rVV10 on a 4×3×3 mesh, VASP printed the potential at each atom's core, and the levels at the k-points of the two edges:

```
 average (electrostatic) potential at core
       1 -40.8028       2-121.2466       3-121.3976       4-121.5760       5-121.2680
       6-121.4699       7-121.6213       8-121.4572       9-121.4345      10-121.1065
      11-121.4406      12-121.3761      13-121.1402      14-121.3986      15-121.3957
      16-121.3622      17-121.4211      18-121.0774      19-121.3958      20-121.4406
      21-121.3944      22-121.4402      23-121.0655      24-121.1855      25-121.3574
      26-103.1165      27-102.9523      28-102.8141      29-103.0753      30-102.9169
      31-102.7465      32 -60.7176      33-100.2386      34-100.2376

 k-point     6 :       0.5000    0.3333    0.0000
  band No.  band energies     occupation 
    132       2.3749      2.00000
    133       2.5779      2.00000
    134       3.1019      2.00000
    135       3.9059      0.00000
    136       3.9778      0.00000
    137       4.0622      0.00000

 k-point     8 :       0.0000    0.0000    0.3333
  band No.  band energies     occupation 
    132       2.0382      2.00000
    133       2.4862      2.00000
    134       3.0000      2.00000
    135       3.8228      0.00000
    136       3.9197      0.00000
    137       4.0100      0.00000
```

The highest filled level is 3.102 eV and the lowest empty one 3.823, on the crystal's own zero. The band structure of this state, which has more k-points and is given with its DFT results, found its top 0.000 eV above the mesh's, so at 3.102 eV, and a gap of 0.721.

### The (010) face

The slab has 68 atoms in 2 repeats of the crystal, and as cut is 17.4 Å thick. No thicker one was run in DFT.

This is VASP's electrostatic energy of an electron, averaged over planes, on the slab's own zero. Each pair is a height above the slab's middle in Å and the energy in eV.

```
−15.93 4.989; −15.43 4.989; −14.93 4.988; −14.43 4.988; −13.93 4.987; −13.43 4.986; −12.93 4.984; −12.43 4.983; −11.93 4.981; −11.43 4.978; −10.93 4.974; −10.43 4.962; −9.93 4.893; −9.43 4.418; −8.93 2.232; −8.43 0.854; −7.93 0.250; −7.43 −1.859; −6.93 −1.613; −6.43 −5.552; −5.93 −9.065; −5.43 −8.060; −4.93 −4.266; −4.43 −0.969; −3.93 −0.797; −3.43 −3.933; −2.93 −8.171; −2.43 −9.472; −1.93 −4.939; −1.43 −4.224; −0.93 −3.234; −0.43 −4.509; 0.07 −3.851; 0.57 −3.672; 1.07 −2.993; 1.57 −4.162; 2.07 −6.112; 2.57 −10.514; 3.07 −6.641; 3.57 −3.290; 4.07 −0.531; 4.57 −2.908; 5.07 −5.503; 5.57 −9.163; 6.07 −8.243; 6.57 −4.200; 7.07 −3.206; 7.57 −1.813; 8.07 −0.147; 8.57 1.280; 9.07 2.640; 9.57 4.488; 10.07 4.809; 10.57 4.857; 11.07 4.866; 11.57 4.869; 12.07 4.871; 12.57 4.872; 13.07 4.874; 13.57 4.875; 14.07 4.876; 14.57 4.877; 15.07 4.878; 15.57 4.878; 16.07 4.878
```

The vacuum level, read 1.5 Å from the cell's edge, is 4.988 eV below the slab and 4.878 above it. It changes by 0.001 eV over the next 0.7 Å inward.

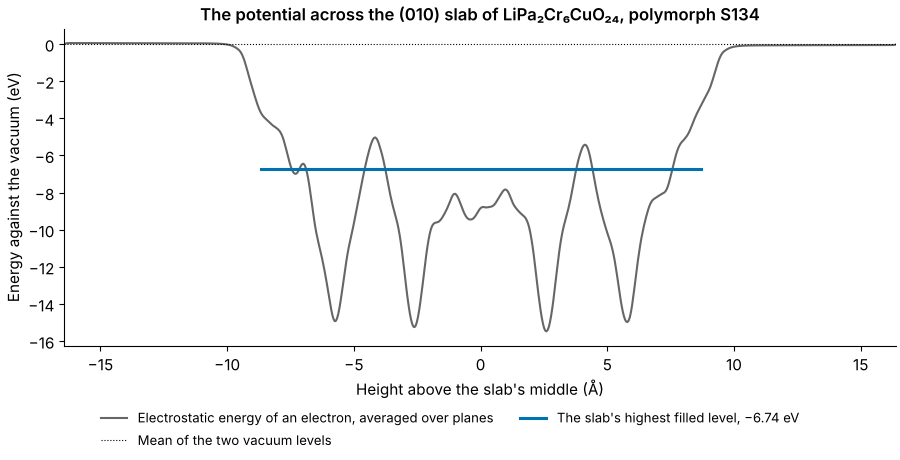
The potential across the (010) slab in r²SCAN+rVV10, with the slab's own highest filled level.

VASP printed the potential at each atom's core, and the levels at the k-points of the slab's highest filled one and its lowest empty one:

```
 average (electrostatic) potential at core
       1 -45.6417       2 -45.8136       3-126.0580       4-125.8633       5-126.2482
       6-126.1212       7-125.7778       8-125.9382       9-126.0578      10-126.2778
      11-126.1741      12-126.0001      13-126.2263      14-125.9295      15-125.9076
      16-126.1868      17-126.0006      18-126.2433      19-126.1869      20-126.2962
      21-126.3034      22-126.3120      23-126.1473      24-126.4021      25-126.4263
      26-126.4464      27-126.5569      28-126.3739      29-126.4349      30-126.3505
      31-126.3944      32-126.4363      33-126.2640      34-126.4133      35-126.4800
      36-126.2040      37-126.5057      38-126.0987      39-126.2082      40-126.3936
      41-126.2553      42-126.3251      43-126.4021      44-126.5656      45-126.1397
      46-125.9666      47-126.5338      48-126.5350      49-126.2825      50-126.2405
      51-107.5731      52-107.9513      53-107.7299      54-107.6540      55-107.8114
      56-107.8398      57-108.0496      58-108.1678      59-107.8912      60-107.7951
      61-107.9368      62-107.6733      63 -65.6135      64 -65.7676      65-104.9612
      66-105.1281      67-105.3049      68-105.1478

 k-point     3 :       0.5000    0.0000    0.0000
  band No.  band energies     occupation 
    266      -2.3183      2.00000
    267      -2.0004      2.00000
    268      -1.8113      2.00000
    269      -1.0698      0.00000
    270      -0.9974      0.00000
    271      -0.9327      0.00000

 k-point     4 :       0.0000    0.3333    0.0000
  band No.  band energies     occupation 
    266      -2.4166      2.00000
    267      -2.0682      2.00000
    268      -1.8936      2.00000
    269      -1.1480      0.00000
    270      -1.1022      0.00000
    271      -0.9788      0.00000
```

The potential at each atom's core, in eV, is compared with that at the same site of the crystal. The atoms marked as inner give the shift between the two zeros, and the others show how far the face's influence reaches.

| Atom | Height (Å) | In the slab | In the crystal | Shift | Inner |
| --- | --- | --- | --- | --- | --- |
| O 3 | −8.89 | −126.058 | −121.457 | −4.601 |  |
| O 4 | −8.43 | −125.863 | −121.470 | −4.393 |  |
| Cr 51 | −7.80 | −107.573 | −103.075 | −4.498 |  |
| Li 1 | −7.54 | −45.642 | −40.803 | −4.839 |  |
| O 5 | −7.31 | −126.248 | −121.398 | −4.851 |  |
| O 7 | −7.20 | −125.778 | −121.396 | −4.382 |  |
| O 8 | −6.55 | −125.938 | −121.441 | −4.498 |  |
| O 9 | −6.49 | −126.058 | −121.186 | −4.872 |  |
| O 6 | −6.46 | −126.121 | −121.268 | −4.853 |  |
| Cr 52 | −5.93 | −107.951 | −103.117 | −4.835 |  |
| O 10 | −5.80 | −126.278 | −121.362 | −4.916 |  |
| O 11 | −5.79 | −126.174 | −121.440 | −4.734 |  |
| Cr 53 | −5.59 | −107.730 | −102.814 | −4.916 |  |
| Pa 65 | −5.48 | −104.961 | −100.239 | −4.723 |  |
| O 12 | −5.01 | −126.000 | −121.140 | −4.860 |  |
| O 13 | −4.67 | −126.226 | −121.441 | −4.786 |  |
| O 14 | −4.31 | −125.930 | −121.077 | −4.852 |  |
| O 15 | −3.76 | −125.908 | −121.066 | −4.842 |  |
| O 16 | −3.63 | −126.187 | −121.376 | −4.811 |  |
| O 17 | −3.26 | −126.001 | −121.106 | −4.894 |  |
| Pa 66 | −2.76 | −105.128 | −100.238 | −4.891 | yes |
| O 18 | −2.73 | −126.243 | −121.421 | −4.822 | yes |
| Cr 54 | −2.57 | −107.654 | −102.746 | −4.907 | yes |
| O 19 | −2.55 | −126.187 | −121.357 | −4.829 | yes |
| Cr 55 | −2.44 | −107.811 | −102.952 | −4.859 | yes |
| O 20 | −1.93 | −126.296 | −121.396 | −4.900 | yes |
| O 21 | −1.58 | −126.303 | −121.399 | −4.905 | yes |
| O 22 | −1.51 | −126.312 | −121.394 | −4.918 | yes |
| O 23 | −1.38 | −126.147 | −121.247 | −4.901 | yes |
| O 24 | −0.99 | −126.402 | −121.576 | −4.826 | yes |
| Cu 63 | −0.57 | −65.614 | −60.718 | −4.896 | yes |
| Cr 56 | −0.56 | −107.840 | −102.917 | −4.923 | yes |
| O 25 | −0.53 | −126.426 | −121.457 | −4.969 | yes |
| O 26 | −0.22 | −126.446 | −121.470 | −4.977 | yes |
| O 27 | 0.17 | −126.557 | −121.621 | −4.936 | yes |
| O 28 | 0.53 | −126.374 | −121.434 | −4.939 | yes |
| Cr 57 | 0.53 | −108.050 | −103.075 | −4.974 | yes |
| Li 2 | 0.61 | −45.814 | −40.803 | −5.011 | yes |
| O 29 | 0.95 | −126.435 | −121.398 | −5.037 | yes |
| O 30 | 1.31 | −126.350 | −121.268 | −5.082 | yes |
| O 31 | 1.50 | −126.394 | −121.396 | −4.999 | yes |
| O 32 | 1.53 | −126.436 | −121.441 | −4.996 | yes |
| O 33 | 1.97 | −126.264 | −121.186 | −5.078 | yes |
| Cr 58 | 2.41 | −108.168 | −103.117 | −5.051 | yes |
| O 34 | 2.54 | −126.413 | −121.362 | −5.051 | yes |
| Cr 59 | 2.55 | −107.891 | −102.814 | −5.077 | yes |
| O 35 | 2.72 | −126.480 | −121.440 | −5.040 | yes |
| Pa 67 | 2.74 | −105.305 | −100.239 | −5.066 | yes |
| O 36 | 3.25 | −126.204 | −121.140 | −5.064 |  |
| O 37 | 3.60 | −126.506 | −121.441 | −5.065 |  |
| O 38 | 3.75 | −126.099 | −121.077 | −5.021 |  |
| O 39 | 4.30 | −126.208 | −121.066 | −5.143 |  |
| O 40 | 4.64 | −126.394 | −121.376 | −5.018 |  |
| O 41 | 4.84 | −126.255 | −121.106 | −5.149 |  |
| Pa 68 | 5.43 | −105.148 | −100.238 | −4.910 |  |
| Cr 60 | 5.50 | −107.795 | −102.746 | −5.049 |  |
| O 42 | 5.76 | −126.325 | −121.421 | −4.904 |  |
| O 43 | 5.90 | −126.402 | −121.357 | −5.045 |  |
| Cr 61 | 5.92 | −107.937 | −102.952 | −4.985 |  |
| O 44 | 6.19 | −126.566 | −121.396 | −5.170 |  |
| O 45 | 6.61 | −126.140 | −121.399 | −4.741 |  |
| O 47 | 6.65 | −126.534 | −121.247 | −5.287 |  |
| O 46 | 7.12 | −125.967 | −121.394 | −4.572 |  |
| O 48 | 7.28 | −126.535 | −121.576 | −4.959 |  |
| Cu 64 | 7.35 | −65.768 | −60.718 | −5.050 |  |
| Cr 62 | 7.80 | −107.673 | −102.917 | −4.756 |  |
| O 49 | 8.36 | −126.282 | −121.621 | −4.661 |  |
| O 50 | 8.95 | −126.240 | −121.434 | −4.806 |  |

The 28 inner atoms' mean shift is −4.959 eV, with a scatter of 0.034 about a slope that, if it went on, would drop 0.35 eV from the middle to a side.

No band edges are taken from this face, since its two sides differ, and its middle holds a field of about 0.04 V/Å, in a slab 17 Å thick. Its own highest filled level lies 6.80 and 6.69 eV under the vacuum below and above.

### The (100) face

The slab has 68 atoms in 2 repeats of the crystal, and as cut is 12.2 Å thick. No thicker one was run in DFT.

This is VASP's electrostatic energy of an electron, averaged over planes, on the slab's own zero. Each pair is a height above the slab's middle in Å and the energy in eV.

```
−13.37 4.163; −12.87 4.163; −12.37 4.163; −11.87 4.163; −11.37 4.164; −10.87 4.164; −10.37 4.164; −9.87 4.165; −9.37 4.165; −8.87 4.165; −8.37 4.165; −7.87 4.163; −7.37 4.145; −6.87 4.017; −6.37 3.014; −5.87 0.238; −5.37 −0.348; −4.87 −4.398; −4.37 −9.500; −3.87 −6.266; −3.37 −5.779; −2.87 −2.598; −2.37 −5.913; −1.87 −9.161; −1.37 −10.199; −0.87 −5.116; −0.37 −2.201; 0.13 −3.196; 0.63 −2.294; 1.13 −7.384; 1.63 −9.882; 2.13 −7.469; 2.63 −3.754; 3.13 −4.103; 3.63 −6.527; 4.13 −8.114; 4.63 −8.872; 5.13 −2.275; 5.63 −0.154; 6.13 1.214; 6.63 3.668; 7.13 4.039; 7.63 4.092; 8.13 4.100; 8.63 4.102; 9.13 4.103; 9.63 4.103; 10.13 4.104; 10.63 4.104; 11.13 4.104; 11.63 4.105; 12.13 4.105; 12.63 4.105; 13.13 4.105
```

The vacuum level, read 1.5 Å from the cell's edge, is 4.163 eV below the slab and 4.105 above it. It changes by 0.000 eV over the next 0.7 Å inward.

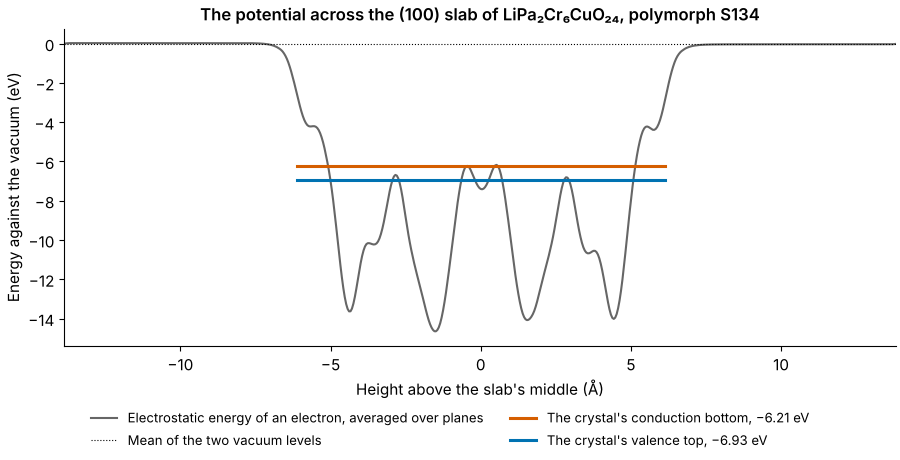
The potential across the (100) slab in r²SCAN+rVV10, with the crystal's band edges placed on it.

VASP printed the potential at each atom's core, and the levels at the k-points of the slab's highest filled one and its lowest empty one:

```
 average (electrostatic) potential at core
       1 -46.7184       2 -46.7316       3-127.1260       4-127.0006       5-127.0172
       6-127.0988       7-126.8176       8-126.8421       9-126.7104      10-126.7646
      11-126.6886      12-126.9589      13-126.7431      14-126.8961      15-127.4554
      16-127.1971      17-127.3622      18-127.0318      19-127.0438      20-127.3117
      21-127.4451      22-127.5226      23-127.2450      24-127.2580      25-127.3411
      26-127.0933      27-127.3112      28-127.2863      29-127.2203      30-127.3474
      31-127.4545      32-127.3128      33-127.4134      34-127.0208      35-127.0352
      36-127.4361      37-127.5838      38-127.2859      39-126.8004      40-127.0193
      41-126.9806      42-126.7888      43-126.8630      44-126.7515      45-127.2196
      46-127.1305      47-127.1751      48-127.0779      49-127.1241      50-127.2295
      51-108.5982      52-108.4566      53-108.4528      54-108.7345      55-108.7990
      56-108.8331      57-109.0380      58-109.0395      59-108.6326      60-108.5254
      61-108.4420      62-108.5649      63 -66.5766      64 -66.4020      65-105.6266
      66-105.9421      67-105.9933      68-105.7196

 k-point     2 :       0.3333    0.0000    0.0000
  band No.  band energies     occupation 
    266      -3.1464      2.00000
    267      -2.9362      2.00000
    268      -2.7906      2.00000
    269      -1.9658      0.00000
    270      -1.8970      0.00000
    271      -1.8324      0.00000
```

The potential at each atom's core, in eV, is compared with that at the same site of the crystal. The atoms marked as inner give the shift between the two zeros, and the others show how far the face's influence reaches.

| Atom | Height (Å) | In the slab | In the crystal | Shift | Inner |
| --- | --- | --- | --- | --- | --- |
| O 4 | −6.01 | −127.001 | −121.396 | −5.605 |  |
| O 3 | −5.81 | −127.126 | −121.362 | −5.764 |  |
| O 5 | −5.60 | −127.017 | −121.396 | −5.621 |  |
| O 6 | −5.03 | −127.099 | −121.441 | −5.658 |  |
| Cr 51 | −4.66 | −108.598 | −103.117 | −5.482 |  |
| Cr 52 | −4.58 | −108.457 | −103.075 | −5.381 |  |
| O 8 | −4.44 | −126.842 | −121.398 | −5.445 |  |
| O 7 | −4.44 | −126.818 | −121.470 | −5.348 |  |
| O 9 | −4.42 | −126.710 | −121.457 | −5.253 |  |
| O 10 | −4.31 | −126.765 | −121.106 | −5.658 |  |
| Cr 53 | −4.18 | −108.453 | −102.746 | −5.706 |  |
| Li 1 | −4.12 | −46.718 | −40.803 | −5.916 |  |
| Pa 65 | −3.66 | −105.627 | −100.238 | −5.389 |  |
| O 11 | −3.62 | −126.689 | −121.066 | −5.623 |  |
| O 13 | −3.42 | −126.743 | −121.441 | −5.302 |  |
| O 12 | −3.23 | −126.959 | −121.440 | −5.519 |  |
| O 14 | −3.18 | −126.896 | −121.247 | −5.650 |  |
| O 15 | −2.47 | −127.455 | −121.399 | −6.057 |  |
| O 16 | −2.41 | −127.197 | −121.268 | −5.929 |  |
| O 17 | −2.24 | −127.362 | −121.421 | −5.941 |  |
| O 18 | −2.06 | −127.032 | −121.077 | −5.954 | yes |
| Pa 66 | −1.94 | −105.942 | −100.239 | −5.703 | yes |
| O 19 | −1.70 | −127.044 | −121.140 | −5.904 | yes |
| O 20 | −1.69 | −127.312 | −121.434 | −5.877 | yes |
| Cr 54 | −1.55 | −108.734 | −102.814 | −5.920 | yes |
| O 21 | −1.45 | −127.445 | −121.576 | −5.869 | yes |
| Cu 63 | −1.44 | −66.577 | −60.718 | −5.859 | yes |
| Cr 55 | −1.28 | −108.799 | −102.917 | −5.882 | yes |
| O 22 | −1.17 | −127.523 | −121.621 | −5.901 | yes |
| Cr 56 | −1.06 | −108.833 | −102.952 | −5.881 | yes |
| O 23 | −1.00 | −127.245 | −121.376 | −5.869 | yes |
| O 24 | −0.41 | −127.258 | −121.362 | −5.896 | yes |
| O 25 | −0.12 | −127.341 | −121.396 | −5.945 | yes |
| O 26 | −0.01 | −127.093 | −121.186 | −5.908 | yes |
| O 27 | 0.07 | −127.311 | −121.396 | −5.915 | yes |
| O 28 | 0.16 | −127.286 | −121.394 | −5.892 | yes |
| O 29 | 0.41 | −127.220 | −121.357 | −5.863 | yes |
| O 30 | 1.05 | −127.347 | −121.441 | −5.907 | yes |
| Cr 57 | 1.08 | −109.038 | −103.117 | −5.921 | yes |
| O 31 | 1.18 | −127.454 | −121.470 | −5.985 | yes |
| Cr 58 | 1.31 | −109.040 | −103.075 | −5.964 | yes |
| O 32 | 1.48 | −127.313 | −121.398 | −5.915 | yes |
| Li 2 | 1.55 | −46.732 | −40.803 | −5.929 | yes |
| Cr 59 | 1.61 | −108.633 | −102.746 | −5.886 | yes |
| O 33 | 1.71 | −127.413 | −121.457 | −5.956 | yes |
| O 34 | 1.72 | −127.021 | −121.106 | −5.914 | yes |
| Pa 67 | 1.97 | −105.993 | −100.238 | −5.756 | yes |
| O 35 | 2.10 | −127.035 | −121.066 | −5.970 | yes |
| O 36 | 2.22 | −127.436 | −121.440 | −5.996 | yes |
| O 38 | 2.50 | −127.286 | −121.247 | −6.039 |  |
| O 37 | 2.51 | −127.584 | −121.441 | −6.143 |  |
| O 41 | 3.26 | −126.981 | −121.421 | −5.559 |  |
| O 40 | 3.29 | −127.019 | −121.268 | −5.751 |  |
| O 39 | 3.41 | −126.800 | −121.399 | −5.402 |  |
| O 42 | 3.67 | −126.789 | −121.077 | −5.711 |  |
| Pa 68 | 3.69 | −105.720 | −100.239 | −5.481 |  |
| Cu 64 | 4.15 | −66.402 | −60.718 | −5.684 |  |
| Cr 60 | 4.25 | −108.525 | −102.814 | −5.711 |  |
| O 43 | 4.35 | −126.863 | −121.140 | −5.723 |  |
| O 44 | 4.43 | −126.751 | −121.434 | −5.317 |  |
| O 45 | 4.54 | −127.220 | −121.576 | −5.644 |  |
| O 46 | 4.60 | −127.130 | −121.621 | −5.509 |  |
| Cr 61 | 4.63 | −108.442 | −102.917 | −5.525 |  |
| Cr 62 | 4.70 | −108.565 | −102.952 | −5.613 |  |
| O 47 | 5.03 | −127.175 | −121.376 | −5.799 |  |
| O 48 | 5.69 | −127.078 | −121.186 | −5.892 |  |
| O 50 | 5.87 | −127.230 | −121.357 | −5.872 |  |
| O 49 | 6.02 | −127.124 | −121.394 | −5.730 |  |

The 29 inner atoms' mean shift is −5.901 eV, with a scatter of 0.055 about a slope that, if it went on, would drop 0.09 eV from the middle to a side.

So the crystal's valence top lies at 3.102 + (−5.901) = −2.799 eV on the slab's zero. The ionisation energy is 4.134 − (−2.799) = 6.933 eV, as the mean of 6.96 below and 6.90 above. The electron affinity is that less the gap, 6.933 − 0.721 = 6.212 eV.

At each point of the relaxation the driver returned the mean vacuum level and the held cores' mean potential, in eV.

| Point | Vacuum | Cores | Difference |
| --- | --- | --- | --- |
| 1 | 4.146 | −117.140 | 121.286 |
| 2 | 4.134 | −117.119 | 121.253 |

For both energies the error in eV is 0.055 for the inner cores' scatter, 0.094 for the field inside, 0.033 for the last step of the relaxation and 0.033 for the mesh, which combine as √(0.055² + 0.094² + 0.033² + 0.033²) = 0.118, with the mesh's taken from (010). The slab's highest filled level lies 0.01 eV above the crystal's valence top. Within the atoms' spheres it is 60% Cu d, 18% O p and 16% Cr d, with 26% on the 41% of the atoms that lie within 2.5 Å of the outermost. The slab's lowest empty level lies 0.11 eV above the crystal's conduction bottom. Within the atoms' spheres it is 58% Cr d, 20% Pa f and 17% O p, with 12% on the 41% of the atoms that lie within 2.5 Å of the outermost.

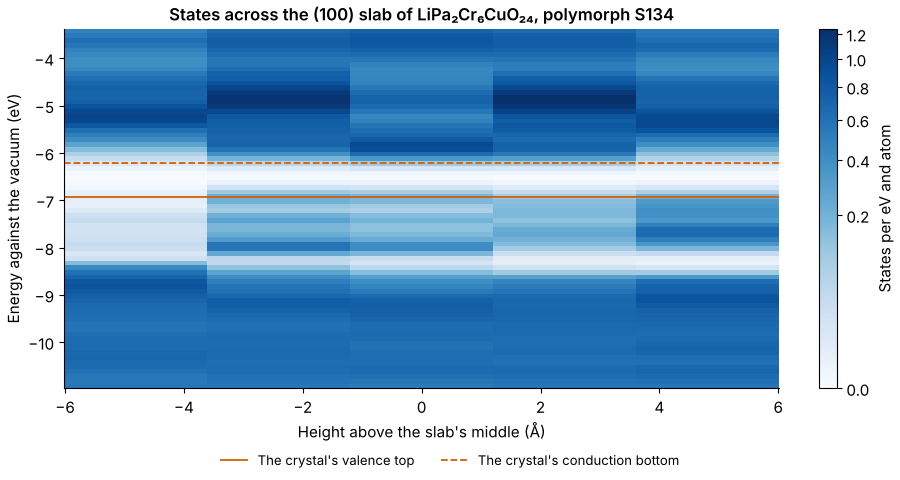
The density of states in slices across the (100) slab in r²SCAN+rVV10, counting only what lies within the atoms' spheres, with each atom shared between its two nearest slices. It comes from a 3×3×1 mesh with each level broadened by a Gaussian of 0.1 eV, so edges are blurred and a wide band can show false dips. The colour scale is stretched at its low end, so that faint states show.

These are the states per eV and atom near the edges, by slices of height in Å. Energies are in eV from the crystal's valence top.

| Energy | −6.0 to −3.6 | −3.6 to −1.2 | −1.2 to 1.2 | 1.2 to 3.6 | 3.6 to 6.0 |
| --- | --- | --- | --- | --- | --- |
| −2.39 | 0.642 | 0.723 | 0.744 | 0.689 | 0.730 |
| −2.19 | 0.704 | 0.763 | 0.740 | 0.687 | 0.867 |
| −1.99 | 0.802 | 0.613 | 0.550 | 0.589 | 0.737 |
| −1.79 | 0.824 | 0.504 | 0.408 | 0.468 | 0.628 |
| −1.59 | 0.612 | 0.274 | 0.153 | 0.103 | 0.097 |
| −1.39 | 0.155 | 0.043 | 0.013 | 0.003 | 0.002 |
| −1.19 | 0.010 | 0.248 | 0.179 | 0.030 | 0.041 |
| −0.99 | 0.038 | 0.576 | 0.415 | 0.162 | 0.351 |
| −0.79 | 0.021 | 0.227 | 0.172 | 0.249 | 0.658 |
| −0.59 | 0.023 | 0.191 | 0.138 | 0.178 | 0.501 |
| −0.39 | 0.026 | 0.211 | 0.153 | 0.172 | 0.386 |
| −0.19 | 0.003 | 0.119 | 0.101 | 0.158 | 0.363 |
| 0.01 | 0.004 | 0.219 | 0.181 | 0.099 | 0.207 |
| 0.21 | 0.000 | 0.020 | 0.017 | 0.007 | 0.013 |
| 0.41 | 0.000 | 0.000 | 0.000 | 0.000 | 0.000 |
| 0.61 | 0.001 | 0.008 | 0.013 | 0.012 | 0.003 |
| 0.81 | 0.033 | 0.192 | 0.345 | 0.306 | 0.070 |
| 1.01 | 0.153 | 0.590 | 0.907 | 0.709 | 0.245 |
| 1.21 | 0.415 | 0.706 | 0.792 | 0.661 | 0.513 |
| 1.41 | 0.614 | 0.728 | 0.631 | 0.787 | 0.857 |
| 1.61 | 0.981 | 0.767 | 0.485 | 0.767 | 0.988 |
| 1.81 | 0.983 | 0.977 | 0.554 | 1.035 | 0.861 |
| 2.01 | 0.746 | 1.189 | 0.720 | 1.245 | 0.713 |
| 2.21 | 0.709 | 1.123 | 0.641 | 1.130 | 0.740 |
| 2.41 | 0.689 | 0.865 | 0.478 | 0.823 | 0.666 |
| 2.61 | 0.544 | 0.735 | 0.459 | 0.619 | 0.457 |
| 2.81 | 0.400 | 0.554 | 0.492 | 0.527 | 0.422 |
| 3.01 | 0.439 | 0.628 | 0.648 | 0.641 | 0.525 |
| 3.21 | 0.570 | 0.742 | 0.809 | 0.761 | 0.696 |

### The (001) face

The slab has 68 atoms in 2 repeats of the crystal, and as cut is 17.8 Å thick. No thicker one was run in DFT.

This is VASP's electrostatic energy of an electron, averaged over planes, on the slab's own zero. Each pair is a height above the slab's middle in Å and the energy in eV.

```
−16.14 5.244; −15.64 5.244; −15.14 5.244; −14.64 5.244; −14.14 5.244; −13.64 5.245; −13.14 5.245; −12.64 5.245; −12.14 5.245; −11.64 5.245; −11.14 5.242; −10.64 5.226; −10.14 5.113; −9.64 4.295; −9.14 0.512; −8.64 −2.139; −8.14 −4.103; −7.64 −9.940; −7.14 −8.337; −6.64 −2.112; −6.14 −0.599; −5.64 0.986; −5.14 −3.656; −4.64 −6.268; −4.14 −5.743; −3.64 −2.549; −3.14 1.726; −2.64 −2.038; −2.14 −7.575; −1.64 −10.140; −1.14 −6.319; −0.64 −2.724; −0.14 −5.198; 0.36 −3.888; 0.86 −3.445; 1.36 −7.918; 1.86 −10.522; 2.36 −5.182; 2.86 −0.199; 3.36 1.279; 3.86 −3.817; 4.36 −6.971; 4.86 −5.840; 5.36 −1.651; 5.86 2.046; 6.36 −1.745; 6.86 −5.205; 7.36 −6.885; 7.86 −9.694; 8.36 −3.863; 8.86 −1.620; 9.36 3.457; 9.86 4.993; 10.36 5.201; 10.86 5.233; 11.36 5.239; 11.86 5.240; 12.36 5.241; 12.86 5.242; 13.36 5.242; 13.86 5.242; 14.36 5.243; 14.86 5.243; 15.36 5.243; 15.86 5.243; 16.36 5.243
```

The vacuum level, read 1.5 Å from the cell's edge, is 5.244 eV below the slab and 5.243 above it. It changes by 0.000 eV over the next 0.7 Å inward.

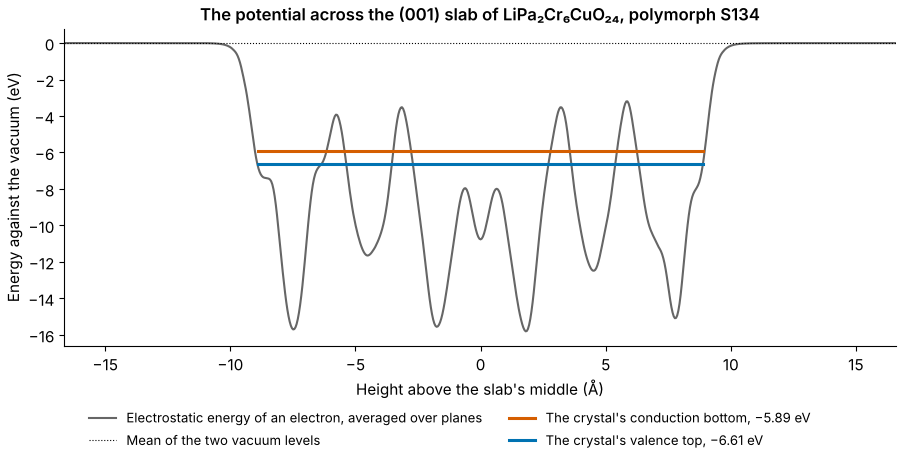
The potential across the (001) slab in r²SCAN+rVV10, with the crystal's band edges placed on it.

VASP printed the potential at each atom's core, and the levels at the k-points of the slab's highest filled one and its lowest empty one:

```
 average (electrostatic) potential at core
       1 -45.6374       2 -45.4105       3-125.5660       4-125.8896       5-125.5269
       6-125.6542       7-125.7533       8-125.7406       9-125.2830      10-125.7826
      11-125.8000      12-125.8983      13-125.7807      14-125.9146      15-125.9864
      16-126.2155      17-125.7244      18-125.8201      19-125.7580      20-126.0350
      21-125.8384      22-125.9003      23-125.8087      24-125.8583      25-125.8491
      26-125.9247      27-125.9074      28-125.8884      29-125.8236      30-125.8617
      31-125.9159      32-125.8636      33-125.8450      34-125.7245      35-125.9613
      36-125.6414      37-125.9220      38-125.9833      39-125.9365      40-126.0377
      41-125.8375      42-125.5894      43-125.6925      44-125.3845      45-125.7125
      46-125.6952      47-125.5926      48-125.4980      49-125.7781      50-125.4881
      51-107.0350      52-107.2470      53-107.4324      54-107.4448      55-107.4302
      56-107.4528      57-107.5617      58-107.3787      59-107.5114      60-107.2613
      61-107.2489      62-106.8892      63 -65.2374      64 -65.1162      65-104.2137
      66-104.7676      67-104.7608      68-104.1011

 k-point     5 :       0.2500    0.3333    0.0000
  band No.  band energies     occupation 
    266      -1.7855      2.00000
    267      -1.4959      2.00000
    268      -1.4586      2.00000
    269      -0.5467      0.00000
    270      -0.5281      0.00000
    271      -0.4926      0.00000

 k-point     4 :       0.0000    0.3333    0.0000
  band No.  band energies     occupation 
    266      -1.8196      2.00000
    267      -1.5317      2.00000
    268      -1.4875      2.00000
    269      -0.6173      0.00000
    270      -0.5439      0.00000
    271      -0.4846      0.00000
```

The potential at each atom's core, in eV, is compared with that at the same site of the crystal. The atoms marked as inner give the shift between the two zeros, and the others show how far the face's influence reaches.

| Atom | Height (Å) | In the slab | In the crystal | Shift | Inner |
| --- | --- | --- | --- | --- | --- |
| O 5 | −9.15 | −125.527 | −121.362 | −4.165 |  |
| O 4 | −8.77 | −125.890 | −121.434 | −4.455 |  |
| O 3 | −8.76 | −125.566 | −121.440 | −4.126 |  |
| Cr 51 | −8.11 | −107.035 | −103.117 | −3.918 |  |
| O 6 | −7.79 | −125.654 | −121.394 | −4.260 |  |
| Cr 52 | −7.57 | −107.247 | −102.917 | −4.330 |  |
| O 8 | −7.51 | −125.741 | −121.399 | −4.342 |  |
| Pa 65 | −7.33 | −104.214 | −100.238 | −3.976 |  |
| O 9 | −7.25 | −125.283 | −121.398 | −3.885 |  |
| O 7 | −7.04 | −125.753 | −121.441 | −4.313 |  |
| O 10 | −6.34 | −125.783 | −121.077 | −4.705 |  |
| O 11 | −6.19 | −125.800 | −121.621 | −4.179 |  |
| O 12 | −5.23 | −125.898 | −121.106 | −4.792 |  |
| Li 1 | −5.22 | −45.637 | −40.803 | −4.835 |  |
| O 13 | −4.92 | −125.781 | −121.186 | −4.595 |  |
| Cr 53 | −4.87 | −107.432 | −102.814 | −4.618 |  |
| O 14 | −4.56 | −125.915 | −121.268 | −4.647 |  |
| O 15 | −4.38 | −125.986 | −121.247 | −4.740 |  |
| Cu 63 | −4.22 | −65.237 | −60.718 | −4.520 |  |
| Cr 54 | −3.99 | −107.445 | −102.746 | −4.698 |  |
| O 16 | −3.93 | −126.216 | −121.396 | −4.820 |  |
| O 17 | −3.70 | −125.724 | −121.140 | −4.584 |  |
| O 18 | −2.72 | −125.820 | −121.470 | −4.350 | yes |
| O 19 | −2.52 | −125.758 | −121.066 | −4.692 | yes |
| O 20 | −2.25 | −126.035 | −121.576 | −4.459 | yes |
| O 21 | −2.10 | −125.838 | −121.441 | −4.398 | yes |
| O 22 | −1.86 | −125.900 | −121.376 | −4.524 | yes |
| O 23 | −1.71 | −125.809 | −121.396 | −4.413 | yes |
| Cr 55 | −1.68 | −107.430 | −103.075 | −4.355 | yes |
| Pa 66 | −1.47 | −104.768 | −100.239 | −4.529 | yes |
| Cr 56 | −1.10 | −107.453 | −102.952 | −4.501 | yes |
| O 24 | −0.34 | −125.858 | −121.357 | −4.501 | yes |
| O 25 | −0.19 | −125.849 | −121.457 | −4.392 | yes |
| O 26 | −0.05 | −125.925 | −121.421 | −4.504 | yes |
| O 27 | 0.05 | −125.907 | −121.440 | −4.467 | yes |
| O 28 | 0.24 | −125.888 | −121.434 | −4.454 | yes |
| O 29 | 0.40 | −125.824 | −121.362 | −4.461 | yes |
| Cr 57 | 1.14 | −107.562 | −103.117 | −4.445 | yes |
| Pa 67 | 1.52 | −104.761 | −100.238 | −4.523 | yes |
| Cr 58 | 1.73 | −107.379 | −102.917 | −4.462 | yes |
| O 30 | 1.75 | −125.862 | −121.394 | −4.467 | yes |
| O 31 | 1.91 | −125.916 | −121.441 | −4.475 | yes |
| O 32 | 2.13 | −125.864 | −121.399 | −4.465 | yes |
| O 33 | 2.22 | −125.845 | −121.398 | −4.447 | yes |
| O 34 | 2.57 | −125.725 | −121.077 | −4.647 | yes |
| O 35 | 2.82 | −125.961 | −121.621 | −4.340 | yes |
| O 36 | 3.73 | −125.641 | −121.106 | −4.535 |  |
| O 37 | 4.00 | −125.922 | −121.186 | −4.736 |  |
| Cr 59 | 4.05 | −107.511 | −102.814 | −4.697 |  |
| Li 2 | 4.37 | −45.410 | −40.803 | −4.608 |  |
| O 38 | 4.40 | −125.983 | −121.268 | −4.715 |  |
| O 39 | 4.50 | −125.936 | −121.247 | −4.690 |  |
| Cr 60 | 4.86 | −107.261 | −102.746 | −4.515 |  |
| O 40 | 4.89 | −126.038 | −121.396 | −4.642 |  |
| Cu 64 | 4.89 | −65.116 | −60.718 | −4.399 |  |
| O 41 | 5.32 | −125.838 | −121.140 | −4.697 |  |
| O 43 | 6.38 | −125.692 | −121.066 | −4.627 |  |
| O 42 | 6.41 | −125.589 | −121.470 | −4.120 |  |
| O 46 | 6.83 | −125.695 | −121.376 | −4.319 |  |
| O 44 | 6.89 | −125.385 | −121.576 | −3.809 |  |
| Pa 68 | 7.39 | −104.101 | −100.239 | −3.862 |  |
| Cr 61 | 7.79 | −107.249 | −103.075 | −4.174 |  |
| O 45 | 7.82 | −125.713 | −121.441 | −4.272 |  |
| Cr 62 | 7.83 | −106.889 | −102.952 | −3.937 |  |
| O 47 | 8.01 | −125.593 | −121.396 | −4.197 |  |
| O 50 | 8.68 | −125.488 | −121.421 | −4.067 |  |
| O 48 | 8.70 | −125.498 | −121.357 | −4.141 |  |
| O 49 | 8.98 | −125.778 | −121.457 | −4.321 |  |

The 24 inner atoms' mean shift is −4.470 eV, with a scatter of 0.080 about a slope that, if it went on, would drop 0.01 eV from the middle to a side.

So the crystal's valence top lies at 3.102 + (−4.470) = −1.368 eV on the slab's zero. The ionisation energy is 5.244 − (−1.368) = 6.612 eV, as the mean of 6.61 below and 6.61 above. The electron affinity is that less the gap, 6.612 − 0.721 = 5.891 eV.

At each point of the relaxation the driver returned the mean vacuum level and the held cores' mean potential, in eV.

| Point | Vacuum | Cores | Difference |
| --- | --- | --- | --- |
| 1 | 5.405 | −121.212 | 126.617 |
| 2 | 5.272 | −121.025 | 126.297 |
| 3 | 5.266 | −121.053 | 126.319 |
| 4 | 5.243 | −121.039 | 126.282 |

For both energies the error in eV is 0.080 for the inner cores' scatter, 0.009 for the field inside, 0.037 for the last step of the relaxation and 0.033 for the mesh, which combine as √(0.080² + 0.009² + 0.037² + 0.033²) = 0.095, with the mesh's taken from (010). The slab's highest filled level lies 0.09 eV below the crystal's valence top. Within the atoms' spheres it is 64% Cu d, 16% O p and 15% Cr d, with 11% on the 29% of the atoms that lie within 2.5 Å of the outermost. The slab's lowest empty level lies 0.03 eV above the crystal's conduction bottom. Within the atoms' spheres it is 49% Cr d, 32% Pa f and 14% O p, with 2% on the 29% of the atoms that lie within 2.5 Å of the outermost.

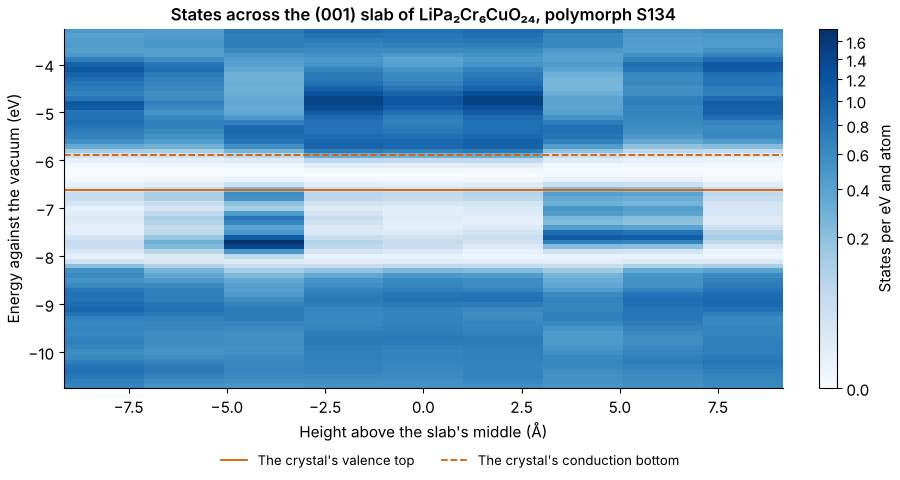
The density of states in slices across the (001) slab in r²SCAN+rVV10, counting only what lies within the atoms' spheres, with each atom shared between its two nearest slices. It comes from a 4×3×1 mesh with each level broadened by a Gaussian of 0.1 eV, so edges are blurred and a wide band can show false dips. The colour scale is stretched at its low end, so that faint states show.

These are the states per eV and atom near the edges, by slices of height in Å. Energies are in eV from the crystal's valence top.

| Energy | −9.1 to −7.1 | −7.1 to −5.1 | −5.1 to −3.0 | −3.0 to −1.0 | −1.0 to 1.0 | 1.0 to 3.0 | 3.0 to 5.1 | 5.1 to 7.1 | 7.1 to 9.1 |
| --- | --- | --- | --- | --- | --- | --- | --- | --- | --- |
| −2.49 | 0.970 | 0.831 | 0.718 | 0.645 | 0.675 | 0.611 | 0.649 | 0.802 | 0.861 |
| −2.29 | 0.833 | 0.725 | 0.564 | 0.761 | 0.824 | 0.848 | 0.670 | 0.880 | 0.944 |
| −2.09 | 0.783 | 0.688 | 0.437 | 0.662 | 0.712 | 0.660 | 0.446 | 0.657 | 0.812 |
| −1.89 | 0.526 | 0.470 | 0.353 | 0.508 | 0.613 | 0.576 | 0.330 | 0.539 | 0.695 |
| −1.69 | 0.537 | 0.261 | 0.125 | 0.183 | 0.248 | 0.226 | 0.155 | 0.338 | 0.385 |
| −1.49 | 0.032 | 0.015 | 0.009 | 0.006 | 0.008 | 0.007 | 0.006 | 0.013 | 0.015 |
| −1.29 | 0.015 | 0.082 | 0.492 | 0.024 | 0.013 | 0.003 | 0.031 | 0.027 | 0.001 |
| −1.09 | 0.056 | 0.292 | 1.751 | 0.089 | 0.053 | 0.031 | 0.711 | 0.663 | 0.065 |
| −0.89 | 0.006 | 0.069 | 0.498 | 0.016 | 0.012 | 0.029 | 0.888 | 0.841 | 0.098 |
| −0.69 | 0.009 | 0.091 | 0.639 | 0.032 | 0.007 | 0.005 | 0.229 | 0.196 | 0.010 |
| −0.49 | 0.008 | 0.066 | 0.453 | 0.027 | 0.007 | 0.011 | 0.458 | 0.393 | 0.018 |
| −0.29 | 0.018 | 0.045 | 0.202 | 0.027 | 0.019 | 0.024 | 0.295 | 0.259 | 0.023 |
| −0.09 | 0.050 | 0.128 | 0.581 | 0.075 | 0.059 | 0.093 | 0.429 | 0.390 | 0.070 |
| 0.11 | 0.003 | 0.008 | 0.038 | 0.005 | 0.004 | 0.009 | 0.042 | 0.038 | 0.007 |
| 0.31 | 0.000 | 0.000 | 0.000 | 0.000 | 0.000 | 0.000 | 0.000 | 0.000 | 0.000 |
| 0.51 | 0.000 | 0.000 | 0.001 | 0.007 | 0.006 | 0.007 | 0.001 | 0.000 | 0.000 |
| 0.71 | 0.029 | 0.034 | 0.076 | 0.323 | 0.295 | 0.316 | 0.053 | 0.018 | 0.011 |
| 0.91 | 0.340 | 0.294 | 0.574 | 1.001 | 0.928 | 1.021 | 0.446 | 0.187 | 0.214 |
| 1.11 | 0.675 | 0.535 | 0.884 | 0.883 | 0.864 | 0.937 | 0.803 | 0.485 | 0.621 |
| 1.31 | 0.782 | 0.684 | 0.919 | 0.819 | 0.727 | 0.861 | 0.845 | 0.586 | 0.585 |
| 1.51 | 0.829 | 0.622 | 0.481 | 0.919 | 0.720 | 0.925 | 0.537 | 0.646 | 0.879 |
| 1.71 | 1.116 | 0.617 | 0.328 | 1.345 | 1.059 | 1.309 | 0.377 | 0.658 | 1.049 |
| 1.91 | 0.788 | 0.587 | 0.340 | 1.431 | 1.175 | 1.504 | 0.380 | 0.704 | 0.924 |
| 2.11 | 0.742 | 0.617 | 0.299 | 1.010 | 0.795 | 1.002 | 0.265 | 0.566 | 0.723 |
| 2.31 | 0.887 | 0.704 | 0.296 | 0.763 | 0.611 | 0.785 | 0.270 | 0.595 | 0.795 |
| 2.51 | 1.157 | 0.864 | 0.360 | 0.683 | 0.524 | 0.660 | 0.390 | 0.808 | 1.108 |
| 2.71 | 0.702 | 0.563 | 0.431 | 0.488 | 0.397 | 0.472 | 0.423 | 0.685 | 0.883 |
| 2.91 | 0.417 | 0.423 | 0.614 | 0.592 | 0.587 | 0.605 | 0.490 | 0.441 | 0.522 |
| 3.11 | 0.438 | 0.488 | 0.722 | 0.733 | 0.771 | 0.794 | 0.642 | 0.449 | 0.459 |

### The hybrid's correction

A semilocal functional usually puts a crystal's filled levels too high and its gap too narrow. The effect of the hybrid HSE06 is found on a thin slab of 34 atoms cut on (010) and relaxed in PET-MAD, and on the crystal. Each is run in both functionals at one geometry, cutoff (500 eV) and mesh, so that those errors cancel. The slab gives the move of the valence top against the vacuum, and the crystal the change of the gap.

The thin slab in r²SCAN+rVV10, with its cycles, its levels at the two edges and its planar average:

```
       N       E                     dE             d eps       ncg     rms          rms(c)
DAV:   1    -0.496764706930E+03   -0.49676E+03   -0.42808E+01  2520   0.438E+01    0.726E+01
DAV:   2    -0.537283086151E+03   -0.40518E+02   -0.10315E+02  2730   0.127E+02    0.190E+02
DAV:   3    -0.530490085548E+03    0.67930E+01   -0.47716E+01  2655   0.327E+01    0.127E+02
DAV:   4    -0.497942571696E+03    0.32548E+02   -0.25674E+01  2685   0.488E+01    0.526E+01
DAV:   5    -0.486788667791E+03    0.11154E+02   -0.14612E+01  2595   0.312E+01    0.215E+01
DAV:   6    -0.482047184061E+03    0.47415E+01   -0.50030E+00  2685   0.160E+01    0.115E+01
DAV:   7    -0.480612733230E+03    0.14345E+01   -0.12964E+00  2745   0.919E+00    0.977E+00
DAV:   8    -0.479516920847E+03    0.10958E+01   -0.51492E-01  2790   0.855E+00    0.834E+00
DAV:   9    -0.477782297760E+03    0.17346E+01   -0.10325E+00  2205   0.205E+01    0.567E+00
DAV:  10    -0.477737882866E+03    0.44415E-01   -0.13878E+00  2685   0.436E+00    0.458E+00
DAV:  11    -0.477978265283E+03   -0.24038E+00   -0.22860E-01  2310   0.536E+00    0.488E+00
DAV:  12    -0.477397422488E+03    0.58084E+00   -0.12132E+00  2310   0.185E+01    0.411E+00
DAV:  13    -0.477417998004E+03   -0.20576E-01   -0.55414E-01  2790   0.255E+00    0.359E+00
DAV:  14    -0.477393748069E+03    0.24250E-01   -0.49507E-02  2880   0.129E+00    0.272E+00
DAV:  15    -0.477368385939E+03    0.25362E-01   -0.40998E-02  2850   0.217E+00    0.145E+00
DAV:  16    -0.477348890030E+03    0.19496E-01   -0.29325E-02  2760   0.323E+00    0.656E-01
DAV:  17    -0.477349098899E+03   -0.20887E-03   -0.60556E-02  2820   0.250E+00    0.884E-01
DAV:  18    -0.477346185665E+03    0.29132E-02   -0.14647E-02  2700   0.817E-01    0.558E-01
DAV:  19    -0.477346828108E+03   -0.64244E-03   -0.13696E-03  2805   0.316E-01    0.578E-01
DAV:  20    -0.477345911947E+03    0.91616E-03   -0.81761E-03  2535   0.786E-01    0.237E-01
DAV:  21    -0.477345698416E+03    0.21353E-03   -0.20407E-03  2700   0.622E-01    0.209E-01
DAV:  22    -0.477345696383E+03    0.20334E-05   -0.62027E-04  2820   0.241E-01    0.160E-01
DAV:  23    -0.477345930768E+03   -0.23439E-03   -0.36705E-04  2610   0.154E-01    0.138E-01
DAV:  24    -0.477346064607E+03   -0.13384E-03   -0.10376E-04  1965   0.147E-01    0.110E-01
DAV:  25    -0.477346498097E+03   -0.43349E-03   -0.19067E-04  2460   0.116E-01    0.143E-01
DAV:  26    -0.477346546474E+03   -0.48378E-04   -0.15582E-04  1875   0.122E-01    0.649E-02
DAV:  27    -0.477346797056E+03   -0.25058E-03   -0.14152E-04  2100   0.865E-02    0.295E-02
DAV:  28    -0.477347016145E+03   -0.21909E-03   -0.70520E-05  1365   0.797E-02    0.615E-02
DAV:  29    -0.477347149918E+03   -0.13377E-03   -0.27722E-05  1305   0.659E-02    0.293E-02
DAV:  30    -0.477347252581E+03   -0.10266E-03   -0.47370E-05  1635   0.474E-02    0.150E-02
DAV:  31    -0.477347285306E+03   -0.32725E-04   -0.43820E-05  1305   0.507E-02    0.280E-02
DAV:  32    -0.477347332365E+03   -0.47059E-04   -0.14127E-05  1110   0.409E-02    0.106E-02
DAV:  33    -0.477347419238E+03   -0.86873E-04   -0.88534E-06  1110   0.289E-02    0.121E-02
DAV:  34    -0.477347435394E+03   -0.16156E-04   -0.65645E-06   990   0.310E-02    0.123E-02
DAV:  35    -0.477347434229E+03    0.11652E-05   -0.60206E-06   900   0.263E-02
   1 F= -.47734743E+03 E0= -.47734743E+03  d E =-.513214E-16

 k-point     2 :       0.3333    0.0000    0.0000
  band No.  band energies     occupation 
    132      -4.3508      2.00000
    133      -4.0698      2.00000
    134      -3.5928      2.00000
    135      -2.7028      0.00000
    136      -2.5815      0.00000
    137      -2.4872      0.00000

 k-point     3 :       0.0000    0.5000    0.0000
  band No.  band energies     occupation 
    132      -4.3732      2.00000
    133      -4.1968      2.00000
    134      -3.6834      2.00000
    135      -2.7884      0.00000
    136      -2.6799      0.00000
    137      -2.5409      0.00000

−11.86 3.302; −11.36 3.302; −10.86 3.302; −10.36 3.302; −9.86 3.301; −9.36 3.301; −8.86 3.301; −8.36 3.301; −7.86 3.301; −7.36 3.300; −6.86 3.298; −6.36 3.283; −5.86 3.184; −5.36 2.401; −4.86 0.414; −4.36 −0.850; −3.86 −1.589; −3.36 −3.815; −2.86 −3.523; −2.36 −8.931; −1.86 −11.540; −1.36 −7.714; −0.86 −6.045; −0.36 −4.160; 0.14 −5.536; 0.64 −6.158; 1.14 −8.759; 1.64 −11.419; 2.14 −6.853; 2.64 −4.956; 3.14 −3.776; 3.64 −1.752; 4.14 −0.373; 4.64 0.956; 5.14 2.319; 5.64 3.254; 6.14 3.370; 6.64 3.387; 7.14 3.391; 7.64 3.392; 8.14 3.393; 8.64 3.394; 9.14 3.395; 9.64 3.396; 10.14 3.396; 10.64 3.397; 11.14 3.397; 11.64 3.397
```

The crystal in r²SCAN+rVV10:

```
       N       E                     dE             d eps       ncg     rms          rms(c)
DAV:   1    -0.481355873193E+03   -0.48136E+03   -0.73727E+00  1290   0.324E+01    0.150E+01
DAV:   2    -0.481766011889E+03   -0.41014E+00   -0.11678E+01  1275   0.391E+01    0.181E+01
DAV:   3    -0.480160155244E+03    0.16059E+01   -0.14932E+00  1185   0.221E+01    0.919E+00
DAV:   4    -0.479576384830E+03    0.58377E+00   -0.75202E-01  1200   0.120E+01    0.406E+00
DAV:   5    -0.479579849257E+03   -0.34644E-02   -0.67003E-01  1380   0.419E+00    0.223E+00
DAV:   6    -0.479587552944E+03   -0.77037E-02   -0.99705E-02  1305   0.283E+00    0.162E+00
DAV:   7    -0.479572309687E+03    0.15243E-01   -0.30572E-02  1305   0.182E+00    0.702E-01
DAV:   8    -0.479572655957E+03   -0.34627E-03   -0.12290E-02  1440   0.713E-01    0.383E-01
DAV:   9    -0.479572687775E+03   -0.31818E-04   -0.13078E-03  1410   0.310E-01    0.245E-01
DAV:  10    -0.479572915868E+03   -0.22809E-03   -0.79228E-04  1395   0.219E-01    0.122E-01
DAV:  11    -0.479572948963E+03   -0.33095E-04   -0.17528E-04  1380   0.165E-01    0.649E-02
DAV:  12    -0.479572992046E+03   -0.43083E-04   -0.27731E-05   720   0.599E-02    0.469E-02
DAV:  13    -0.479573013435E+03   -0.21389E-04   -0.32357E-05   630   0.527E-02    0.296E-02
DAV:  14    -0.479573018951E+03   -0.55164E-05   -0.15966E-05   495   0.424E-02
   1 F= -.47957302E+03 E0= -.47957302E+03  d E =-.385168E-11

 k-point     2 :       0.5000    0.0000    0.0000
  band No.  band energies     occupation 
    132       2.3757      2.00000
    133       2.5850      2.00000
    134       3.0799      2.00000
    135       3.9927      0.00000
    136       4.0467      0.00000
    137       4.0952      0.00000

 k-point     1 :       0.0000    0.0000    0.0000
  band No.  band energies     occupation 
    132       2.0420      2.00000
    133       2.4892      2.00000
    134       3.0108      2.00000
    135       3.8399      0.00000
    136       3.9118      0.00000
    137       4.0538      0.00000
```

The thin slab in HSE06, with its cycles, its levels at the two edges and its planar average:

```
       N       E                     dE             d eps       ncg     rms          rms(c)
DAV:   1    -0.345080957586E+03   -0.34508E+03   -0.77282E-02  2700   0.283E+00    0.127E+00
DAV:   2    -0.345058351177E+03    0.22606E-01   -0.10229E-01  2484   0.440E+00    0.734E-01
DAV:   3    -0.345065108658E+03   -0.67575E-02   -0.13251E-02  2772   0.950E-01    0.669E-01
DAV:   4    -0.345059764592E+03    0.53441E-02   -0.75354E-03  2568   0.134E+00    0.105E-01
DAV:   5    -0.345061648549E+03   -0.18840E-02   -0.29516E-03  2736   0.303E-01    0.104E-01
DAV:   6    -0.345061650118E+03   -0.15681E-05   -0.25949E-04  2712   0.149E-01    0.959E-02
DAV:   7    -0.345061485347E+03    0.16477E-03   -0.16099E-04  2628   0.172E-01    0.296E-02
DAV:   8    -0.345061518830E+03   -0.33483E-04   -0.15315E-04  2256   0.943E-02    0.332E-02
DAV:   9    -0.345061517481E+03    0.13492E-05   -0.64482E-05  2220   0.105E-01    0.128E-02
DAV:  10    -0.345061517453E+03    0.27421E-07   -0.12651E-05  1608   0.330E-02
   1 F= -.34506152E+03 E0= -.34506152E+03  d E =-.684914E-49

 k-point     2 :       0.3333    0.0000    0.0000
  band No.  band energies     occupation 
    132      -5.0148      2.00000
    133      -4.6967      2.00000
    134      -4.0175      2.00000
    135      -2.3607      0.00000
    136      -2.2360      0.00000
    137      -2.1176      0.00000

 k-point     3 :       0.0000    0.5000    0.0000
  band No.  band energies     occupation 
    132      -5.0408      2.00000
    133      -4.8530      2.00000
    134      -4.0914      2.00000
    135      -2.4454      0.00000
    136      -2.3243      0.00000
    137      -2.1713      0.00000

−11.86 3.262; −11.36 3.262; −10.86 3.262; −10.36 3.262; −9.86 3.263; −9.36 3.263; −8.86 3.263; −8.36 3.263; −7.86 3.263; −7.36 3.262; −6.86 3.260; −6.36 3.245; −5.86 3.143; −5.36 2.359; −4.86 0.361; −4.36 −0.917; −3.86 −1.672; −3.36 −3.885; −2.86 −3.604; −2.36 −9.038; −1.86 −11.691; −1.36 −7.850; −0.86 −6.144; −0.36 −4.209; 0.14 −5.580; 0.64 −6.247; 1.14 −8.855; 1.64 −11.488; 2.14 −6.830; 2.64 −4.855; 3.14 −3.668; 3.64 −1.674; 4.14 −0.299; 4.64 1.039; 5.14 2.406; 5.64 3.344; 6.14 3.461; 6.64 3.478; 7.14 3.480; 7.64 3.480; 8.14 3.479; 8.64 3.479; 9.14 3.478; 9.64 3.478; 10.14 3.478; 10.64 3.477; 11.14 3.477; 11.64 3.477
```

The crystal in HSE06:

```
       N       E                     dE             d eps       ncg     rms          rms(c)
DAV:   1    -0.345559744015E+03   -0.34556E+03   -0.63756E-05  1230   0.532E-02    0.101E-02
DAV:   2    -0.345559744592E+03   -0.57730E-06   -0.18062E-06   720   0.736E-03    0.974E-03
DAV:   3    -0.345559744439E+03    0.15331E-06   -0.44548E-06   720   0.234E-02    0.837E-03
DAV:   4    -0.345559744909E+03   -0.47054E-06   -0.12173E-06   570   0.760E-03    0.993E-03
DAV:   5    -0.345559746992E+03   -0.20831E-05   -0.41450E-06   540   0.166E-02
   1 F= -.34555975E+03 E0= -.34555975E+03  d E =-.668572E-15

 k-point     2 :       0.5000    0.0000    0.0000
  band No.  band energies     occupation 
    132       1.6360      2.00000
    133       1.8959      2.00000
    134       2.7328      2.00000
    135       4.4482      0.00000
    136       4.4944      0.00000
    137       4.5459      0.00000

 k-point     1 :       0.0000    0.0000    0.0000
  band No.  band energies     occupation 
    132       1.2967      2.00000
    133       1.7684      2.00000
    134       2.6904      2.00000
    135       4.2468      0.00000
    136       4.3236      0.00000
    137       4.4831      0.00000
```

| eV | r²SCAN+rVV10 | HSE06 |
| --- | --- | --- |
| Slab (3×2×1): vacuum level | 3.349 | 3.369 |
| Slab: highest filled level | −3.593 | −4.018 |
| Slab: their difference | 6.942 | 7.387 |
| Crystal (2×1×1): highest filled level | 3.080 | 2.733 |
| Crystal: lowest empty level | 3.840 | 4.247 |
| Crystal: gap on that mesh | 0.760 | 1.514 |

HSE06 changes the ionisation energy by 7.387 − 6.942 = +0.445 eV, and the gap by +0.754 eV, to 1.48. The electron affinity therefore changes by −0.309 eV. These changes are applied to every face, which assumes that the thin slab's levels respond as the crystal's do. As a test, the thin slab's own gap goes from 0.805 to 1.573 eV, a change that differs from the crystal's by 0.014 eV. That is taken as the error of the shift, though it tests the gap and not the valence top alone.

### The alignment

| Face | Ionisation energy, r²SCAN+rVV10 (eV) | Electron affinity (eV) | Ionisation energy, shifted by HSE06 (eV) | Electron affinity (eV) |
| --- | --- | --- | --- | --- |
| (100) | 6.93 | 6.21 | 7.38 | 5.90 |
| (001) | 6.61 | 5.89 | 7.06 | 5.58 |

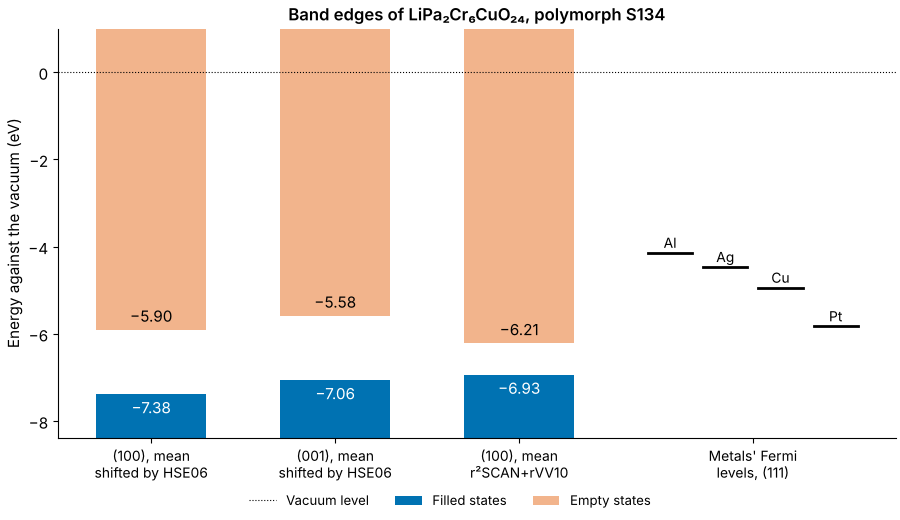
The band edges against the vacuum, face by face, beside the Fermi levels of metals as calculated in r²SCAN+rVV10. A mean is that of a slab's two unlike sides.

In r²SCAN+rVV10 the (100) slab has no state as much as 0.15 eV inside the crystal's gap, on its k-mesh.

By the Schottky–Mott rule a metal of work function Φ has a barrier of Φ less the affinity for electrons, and of the ionisation energy less Φ for holes. A negative barrier means that carriers spill in. Real interfaces have states of their own, which draw the barriers toward a common value. The metals' work functions come from (111) slabs, calculated in r²SCAN+rVV10 by the same method. For each, the Fermi level and the planar average were:

```
Al, 9 layers, 20×20×1 mesh

 E-fermi :   4.0038     XC(G=0):  -7.6679     alpha+bet : -9.9940

−14.64 8.146; −13.14 8.146; −11.64 8.032; −10.14 3.371; −8.64 −3.695; −7.14 −11.490; −5.64 3.044; −4.14 −6.661; −2.64 −9.401; −1.14 3.188; 0.36 −9.142; 1.86 −6.858; 3.36 3.047; 4.86 −11.383; 6.36 −4.547; 7.86 2.814; 9.36 −13.411; 10.86 7.278; 12.36 8.130; 13.86 8.147; 15.36 8.145
```

So Al has 8.146 − (4.004) = 4.14 eV.

```
Ag, 9 layers, 20×20×1 mesh

 E-fermi :   3.0705     XC(G=0):  -8.9833     alpha+bet : -6.3007

−15.12 7.538; −13.62 7.537; −12.12 7.489; −10.62 5.384; −9.12 −10.134; −7.62 −4.396; −6.12 2.654; −4.62 −13.264; −3.12 0.235; −1.62 −0.237; −0.12 −13.071; 1.38 2.918; 2.88 −5.026; 4.38 −9.917; 5.88 3.656; 7.38 −9.875; 8.88 −4.741; 10.38 3.585; 11.88 7.450; 13.38 7.536; 14.88 7.538
```

So Ag has 7.538 − (3.070) = 4.47 eV.

```
Cu, 10 layers, 22×22×1 mesh

 E-fermi :   1.7365     XC(G=0):  -9.4817     alpha+bet : -7.3724

−14.81 6.679; −13.31 6.674; −11.81 6.627; −10.31 4.255; −8.81 −5.879; −7.31 −8.695; −5.81 −1.137; −4.31 0.255; −2.81 −7.567; −1.31 −7.301; 0.19 0.661; 1.69 −1.623; 3.19 −9.003; 4.69 −5.147; 6.19 1.355; 7.69 −3.765; 9.19 −9.046; 10.69 5.743; 12.19 6.656; 13.69 6.675; 15.19 6.680
```

So Cu has 6.679 − (1.736) = 4.94 eV.

```
Pt, 9 layers, 20×20×1 mesh

 E-fermi :   4.3449     XC(G=0): -10.1580     alpha+bet : -9.2344

−14.69 10.172; −13.19 10.170; −11.69 10.127; −10.19 6.765; −8.69 −10.223; −7.19 −10.721; −5.69 3.965; −4.19 −12.144; −2.69 −10.215; −1.19 3.995; 0.31 −12.902; 1.81 −9.117; 3.31 3.831; 4.81 −13.684; 6.31 −8.427; 7.81 4.113; 9.31 −14.334; 10.81 9.616; 12.31 10.164; 13.81 10.171; 15.31 10.172
```

So Pt has 10.172 − (4.345) = 5.83 eV.

The barriers are those on (100), as the mean of its two sides, in the HSE06-shifted levels, whose ionisation energy is 7.38 eV and affinity 5.90 eV. Another face's differ as its edges do.

| Metal | Φ on (111) (eV) | Barrier for electrons (eV) | Barrier for holes (eV) |
| --- | --- | --- | --- |
| Al | 4.14 | −1.76 | 3.24 |
| Ag | 4.47 | −1.44 | 2.91 |
| Cu | 4.94 | −0.96 | 2.43 |
| Pt | 5.83 | −0.08 | 1.55 |

### Wall times

VASP, r²SCAN+rVV10: the crystal of 34 atoms on a 4×3×3 mesh took 9 minutes on a machine with 16 CPU cores. VASP, HSE06 and r²SCAN+rVV10 together: the crystal of 34 atoms on a 2×1×1 mesh took 35 minutes on a machine with 60 CPU cores. VASP, HSE06 and r²SCAN+rVV10 together: the thin slab of 34 atoms on a 3×2×1 mesh took 83 minutes on a machine with 60 CPU cores.

### Result

On (100), the lowest of the faces that give band edges in DFT, the ionisation energy is 7.38 ± 0.12 eV and the electron affinity 5.90 ± 0.12 eV in the HSE06-shifted levels, with a gap of 1.48 eV. These are the means of its two unlike sides. The error in eV is 0.055 for the inner cores' scatter, 0.094 for the field inside, 0.033 for the last step of the relaxation, 0.033 for the mesh and 0.014 for the hybrid's shift, which combine as √(0.055² + 0.094² + 0.033² + 0.033² + 0.014²) = 0.119, and leaves out the functional's own. In r²SCAN+rVV10 they are 6.93 and 6.21 eV, which shows how much the functional matters. In the HSE06-shifted levels they are 7.06 and 5.58 eV on (001).

By the Schottky–Mott rule, which ignores the interface's own states, the barrier for electrons from Al is none, and that for holes from Pt is 1.55 eV. Water's redox levels weren't simulated, so nothing is claimed about splitting it.

### Limits

The faces are clean and in vacuum. Water, adsorbates or another termination add dipoles, which would move these levels. Spin–orbit coupling is left out, and would move an edge that lies on a heavy element. (010) gives no band edges, since its two sides differ, and its middle holds a field of about 0.04 V/Å, in a slab 17 Å thick.

HSE06's shift comes from a thin slab of (010), a face whose full slab holds an electric field, so it is less sure on the other faces than the ± says.

## Adsorption of small molecules on LiPa₂Cr₆CuO₂₄, polymorph S134

### Set-up

The slabs are cut from polymorph S134, as DFT relaxed it. Its indices are those of the surface energies.

The adsorption energy is E = E_both − E_slab − E_molecule, which is negative where the molecule binds. It bears on how the crystal takes to air, and on its use as a sensor or a catalyst.

The face is (−1 0 0), on its best cut. It is the upper side of the (100) slab, whose other side differs and isn't searched. It is in a slab of 68 atoms whose surface cell is 8.74 by 9.53 Å at 70.5°, with one molecule in it. The sites are searched in PET-MAD, an open machine-learned potential trained on r²SCAN, with the D3 dispersion correction added. D3 alone treats Cr as Cu. In each try the molecule is turned at random, lowered at a random place until it touches, and relaxed together with 21 of the slab's atoms. Those over 4 Å under the top are held. Water is also started split, as OH and H. A molecule counts as split if its own bonds have changed. After each try the molecule is taken away and the face relaxed again. If that lies over 0.05 eV under the clean face, the molecule has also set off a change of the face, and E_slab is the changed face's energy. A try doesn't count if it gains over 6 eV, if it only swaps an H with the slab, or if the molecule or a piece of it ends over 4.5 Å from the slab.

### The search

PET-MAD returned −587.3754 eV for the clean slab, and the following for the molecules alone.

| Molecule | Energy (eV) | Bonds (Å) |
| --- | --- | --- |
| H₂O | −15.3019 | O–H 0.96, O–H 0.96 |
| CO₂ | −24.7570 | C–O 1.16, C–O 1.16 |
| CO | −16.0395 | O–C 1.13 |
| NH₃ | −20.7768 | N–H 1.01, N–H 1.01, N–H 1.01 |

#### H₂O

The contacts are the shortest distance from each of the molecule's elements to the slab, and name the molecule's atom first. The height is its mean above the face's outermost atom.

| Started | Ended | Energy (eV) | E_slab (eV) | Adsorption energy (eV) | Its bonds (Å) | Closest contacts (Å) | Height (Å) | Face's largest move (Å) | Counts |
| --- | --- | --- | --- | --- | --- | --- | --- | --- | --- |
| whole | whole | −603.8649 | −587.3754 | −1.188 | O–H 0.96, O–H 0.97 | H–O 2.17, O–Pa 2.54 | −0.16 | 0.39 | yes |
| whole | whole | −603.8647 | −587.3754 | −1.187 | O–H 0.96, O–H 0.97 | H–O 2.19, O–Pa 2.54 | −0.15 | 0.39 | yes |
| whole | whole | −603.8638 | −587.3754 | −1.186 | O–H 0.96, O–H 0.97 | H–O 2.13, O–Pa 2.54 | −0.16 | 0.39 | yes |
| whole | whole | −603.8633 | −587.3754 | −1.186 | O–H 0.96, O–H 0.97 | H–O 2.11, O–Pa 2.54 | −0.17 | 0.42 | yes |
| whole | whole | −603.8625 | −587.3754 | −1.185 | O–H 0.96, O–H 0.97 | H–O 2.26, O–Pa 2.54 | −0.16 | 0.37 | yes |
| whole | whole | −603.8504 | −587.3754 | −1.173 | O–H 0.96, O–H 0.97 | H–O 2.22, O–Pa 2.53 | −0.13 | 0.53 | yes |
| whole | whole | −603.6230 | −587.3754 | −0.946 | O–H 0.97, O–H 0.97 | H–O 1.95, O–Cu 2.03 | −0.41 | 0.30 | yes |
| whole | whole | −603.6227 | −587.3754 | −0.945 | O–H 0.97, O–H 0.97 | H–O 1.95, O–Cu 2.04 | −0.48 | 0.30 | yes |
| whole | whole | −603.5970 | −587.3754 | −0.920 | O–H 0.97, O–H 0.98 | H–O 1.76, O–Cu 2.01 | 0.26 | 0.47 | yes |
| whole | whole | −603.5565 | −587.3754 | −0.879 | O–H 0.97, O–H 0.97 | H–O 2.27, O–O 2.65 | −0.71 | 0.72 | yes |
| split | split | −603.3332 | −587.3754 | −0.656 | O–H 0.97 | H–O 0.99, O–Pa 2.06 | −1.28 | 1.14 | yes |
| split | split | −603.1597 | −587.3754 | −0.482 | O–H 0.98 | H–O 0.98, O–Cr 1.72 | −0.39 | 2.11 | yes |
| whole | whole | −602.9578 | −587.3754 | −0.280 | O–H 0.96, O–H 0.96 | H–O 2.22, O–O 2.88 | 1.24 | 0.14 | yes |
| whole | whole | −602.9156 | −587.3754 | −0.238 | O–H 0.96, O–H 0.96 | H–O 2.31, O–O 3.27 | 2.58 | 0.06 | yes |
| whole | whole | −602.9094 | −587.3754 | −0.232 | O–H 0.96, O–H 0.96 | H–O 2.47, O–O 3.26 | 2.61 | 0.12 | yes |
| split | whole | −602.9009 | −587.3754 | −0.224 | O–H 0.96, O–H 0.96 | H–O 2.30, O–O 3.12 | 2.27 | 0.04 | yes |
| split | split | −602.8578 | −587.3754 | −0.180 | O–H 0.98 | H–O 0.98, O–Pa 2.02 | −1.37 | 2.34 | yes |
| whole | whole | −602.8226 | −587.3754 | −0.145 | O–H 0.96, O–H 0.96 | H–O 2.50, O–O 3.05 | 1.95 | 0.05 | yes |
| split | split | −602.6650 | −587.3754 | 0.012 | O–H 0.96 | H–O 0.98, O–Pa 2.16 | 0.03 | 1.19 | yes |
| split | split | −602.6649 | −587.3754 | 0.012 | O–H 0.96 | H–O 0.98, O–Pa 2.16 | 0.06 | 1.14 | yes |
| split | split | −602.4540 | −587.3754 | 0.223 | O–H 0.97 | H–O 0.98, O–Cr 1.80 | −1.54 | 0.57 | yes |
| split | split | −602.2260 | −587.3754 | 0.451 | O–H 0.96 | H–O 0.98, O–Cu 1.96 | −0.63 | 0.88 | yes |
| split | split | −602.1379 | −587.3754 | 0.539 | O–H 0.96 | H–O 1.00, O–Cu 1.79 | −0.87 | 0.50 | yes |
| split | split | −602.0402 | −587.3754 | 0.637 | O–H 0.96 | H–O 1.00, O–Cu 1.79 | −0.86 | 0.42 | yes |
| split | split | −600.5208 | −587.3754 | 2.157 | O–H 0.97 | H–O 0.99, O–O 1.44 | −1.08 | 0.59 | yes |
| split | split | −600.1937 | −587.3754 | 2.484 | O–H 0.98 | H–O 0.98, O–O 1.42 | −0.47 | 1.06 | yes |
| split | split | −599.5851 | −587.3754 | 3.092 | O–H 0.98 | H–O 0.98, O–O 1.44 | −2.00 | 0.48 | yes |
| split | split | −599.2971 | −587.3754 | 3.380 | H–H 0.74 | O–O 1.36, H–O 3.93 | 2.12 | 0.45 | yes, though still falling |

#### CO₂

| Started | Ended | Energy (eV) | E_slab (eV) | Adsorption energy (eV) | Its bonds (Å) | Closest contacts (Å) | Height (Å) | Face's largest move (Å) | Counts |
| --- | --- | --- | --- | --- | --- | --- | --- | --- | --- |
| whole | whole | −612.8296 | −587.3754 | −0.697 | C–O 1.15, C–O 1.17 | O–O 2.77, C–O 3.08 | 0.67 | 0.28 | yes |
| whole | whole | −612.8290 | −587.3754 | −0.697 | C–O 1.15, C–O 1.16 | O–O 2.77, C–O 3.05 | 0.65 | 0.27 | yes |
| whole | whole | −612.7853 | −587.3754 | −0.653 | C–O 1.15, C–O 1.17 | O–O 2.77, C–O 3.16 | 0.98 | 0.28 | yes |
| whole | whole | −612.7774 | −587.3754 | −0.645 | C–O 1.15, C–O 1.17 | O–O 2.77, C–O 3.15 | 1.06 | 0.27 | yes |
| whole | whole | −612.7550 | −587.3754 | −0.623 | C–O 1.15, C–O 1.17 | O–O 2.78, C–O 3.01 | 1.03 | 0.25 | yes |
| whole | whole | −612.7526 | −587.3754 | −0.620 | C–O 1.15, C–O 1.17 | O–O 2.77, C–O 3.04 | 1.06 | 0.26 | yes |
| whole | whole | −612.6280 | −587.3754 | −0.496 | C–O 1.16, C–O 1.16 | C–O 2.78, O–O 2.99 | 0.74 | 0.06 | yes |
| whole | whole | −612.6246 | −587.3754 | −0.492 | C–O 1.16, C–O 1.16 | C–O 2.80, O–O 2.98 | 0.80 | 0.07 | yes |
| whole | whole | −612.5813 | −587.3754 | −0.449 | C–O 1.16, C–O 1.16 | C–O 2.77, O–O 2.82 | 0.79 | 0.42 | yes |
| whole | whole | −612.5801 | −587.3754 | −0.448 | C–O 1.15, C–O 1.16 | O–O 2.81, C–O 2.88 | 0.89 | 0.48 | yes |
| whole | whole | −612.4949 | −587.3754 | −0.362 | C–O 1.16, C–O 1.17 | O–Cu 2.53, C–O 2.88 | 1.18 | 0.22 | yes |
| whole | whole | −612.4122 | −587.3754 | −0.280 | C–O 1.16, C–O 1.16 | C–O 2.85, O–O 3.04 | 2.62 | 0.08 | yes |
| whole | whole | −612.4070 | −587.3754 | −0.275 | C–O 1.16, C–O 1.16 | C–O 3.04, O–O 3.10 | 2.13 | 0.02 | yes |
| whole | whole | −612.4034 | −587.3754 | −0.271 | C–O 1.16, C–O 1.16 | C–O 2.84, O–O 2.94 | 2.48 | 0.05 | yes |

#### CO

| Started | Ended | Energy (eV) | E_slab (eV) | Adsorption energy (eV) | Its bonds (Å) | Closest contacts (Å) | Height (Å) | Face's largest move (Å) | Counts |
| --- | --- | --- | --- | --- | --- | --- | --- | --- | --- |
| whole | whole | −604.2664 | −587.3754 | −0.852 | O–C 1.12 | C–Cu 1.85, O–Cu 2.97 | 0.23 | 0.50 | yes |
| whole | whole | −604.2656 | −587.3754 | −0.851 | O–C 1.12 | C–Cu 1.85, O–Cu 2.97 | 0.52 | 0.56 | yes |
| whole | whole | −603.9769 | −587.3754 | −0.562 | O–C 1.12 | C–O 2.86, O–O 3.62 | 0.72 | 0.25 | yes |
| whole | whole | −603.9766 | −587.3754 | −0.562 | O–C 1.12 | C–O 2.87, O–O 3.60 | 0.72 | 0.25 | yes |
| whole | whole | −603.9745 | −587.3754 | −0.560 | O–C 1.12 | C–O 2.84, O–O 3.49 | 0.69 | 0.25 | yes |
| whole | whole | −603.9333 | −587.3754 | −0.518 | O–C 1.13 | C–Cu 1.88, O–Cu 3.00 | 0.75 | 0.70 | yes |
| whole | whole | −603.8458 | −587.3754 | −0.431 | O–C 1.13 | O–O 2.85, C–O 3.32 | 0.63 | 0.19 | yes |
| whole | whole | −603.7672 | −587.3754 | −0.352 | O–C 1.13 | O–O 2.99, C–O 3.13 | 0.85 | 0.16 | yes |
| whole | whole | −603.7617 | −587.3754 | −0.347 | O–C 1.13 | O–O 2.95, C–O 3.26 | 0.97 | 0.17 | yes |
| whole | whole | −603.6739 | −587.3754 | −0.259 | O–C 1.13 | C–O 3.15, O–O 3.17 | 0.83 | 0.04 | yes |
| whole | whole | −603.6334 | −587.3754 | −0.219 | O–C 1.13 | C–O 3.14, O–O 3.25 | 1.52 | 0.06 | yes |
| whole | whole | −603.5849 | −587.3754 | −0.170 | O–C 1.13 | C–O 3.20, O–O 3.30 | 2.56 | 0.03 | yes |
| whole | whole | −603.5764 | −587.3754 | −0.162 | O–C 1.13 | O–O 3.07, C–O 3.07 | 1.75 | 0.04 | yes |
| whole | whole | −603.5422 | −587.3754 | −0.127 | O–C 1.13 | C–O 2.96, O–O 3.22 | 2.65 | 0.05 | yes |

#### NH₃

| Started | Ended | Energy (eV) | E_slab (eV) | Adsorption energy (eV) | Its bonds (Å) | Closest contacts (Å) | Height (Å) | Face's largest move (Å) | Counts |
| --- | --- | --- | --- | --- | --- | --- | --- | --- | --- |
| whole | whole | −609.5472 | −587.3754 | −1.395 | N–H 1.02, N–H 1.02, N–H 1.02 | N–Cu 2.00, H–O 2.24 | −0.41 | 0.31 | yes |
| whole | whole | −609.5439 | −587.3754 | −1.392 | N–H 1.01, N–H 1.02, N–H 1.02 | N–Cu 2.00, H–O 2.14 | −0.38 | 0.31 | yes |
| whole | whole | −609.5116 | −587.3754 | −1.359 | N–H 1.01, N–H 1.01, N–H 1.02 | H–O 2.19, N–Pa 2.62 | −0.06 | 0.39 | yes |
| whole | whole | −609.5105 | −587.3754 | −1.358 | N–H 1.01, N–H 1.01, N–H 1.02 | H–O 2.20, N–Pa 2.62 | −0.05 | 0.37 | yes |
| whole | whole | −609.5037 | −587.3754 | −1.351 | N–H 1.01, N–H 1.01, N–H 1.02 | H–O 2.34, N–Pa 2.63 | 0.00 | 0.38 | yes |
| whole | whole | −609.5012 | −587.3754 | −1.349 | N–H 1.01, N–H 1.01, N–H 1.02 | H–O 2.39, N–Pa 2.63 | 0.04 | 0.39 | yes |
| whole | whole | −609.4987 | −587.3754 | −1.346 | N–H 1.01, N–H 1.01, N–H 1.02 | H–O 2.36, N–Pa 2.63 | 0.03 | 0.37 | yes |
| whole | whole | −609.4906 | −587.3754 | −1.338 | N–H 1.01, N–H 1.01, N–H 1.01 | H–O 2.35, N–Pa 2.63 | 0.18 | 0.37 | yes |
| whole | whole | −609.4761 | −587.3754 | −1.324 | N–H 1.01, N–H 1.02, N–H 1.02 | H–O 1.98, N–Cu 1.99 | 0.40 | 0.40 | yes |
| whole | whole | −609.1199 | −587.3754 | −0.968 | N–H 1.02, N–H 1.02, N–H 1.02 | H–O 2.23, N–O 2.68 | −0.55 | 0.79 | yes |
| whole | whole | −608.4205 | −587.3754 | −0.268 | N–H 1.01, N–H 1.01, N–H 1.01 | H–O 2.24, N–O 2.89 | 1.56 | 0.09 | yes |
| whole | whole | −608.3093 | −587.3754 | −0.157 | N–H 1.01, N–H 1.01, N–H 1.01 | H–O 3.10, N–O 3.65 | 3.39 | 0.05 | yes |
| whole | whole | −608.3008 | −587.3754 | −0.149 | N–H 1.01, N–H 1.01, N–H 1.01 | H–O 3.06, N–O 3.64 | 3.20 | 0.05 | yes |
| whole | whole | −608.2600 | −587.3754 | −0.108 | N–H 1.01, N–H 1.01, N–H 1.01 | H–O 3.12, N–O 3.76 | 2.57 | 0.07 | yes |

For the most strongly bound try, NH₃, E = −609.5472 − (−587.3754) − (−20.7768) = −1.395 eV. The whole search took 8 minutes on a machine with 60 CPU cores.

### The check in DFT

These lowest tries are run as they are in r²SCAN+rVV10, with a dipole correction, a 600 eV cutoff and a 3×2×1 mesh. Forces remain, since DFT relaxes nothing here and the held atoms never moved. For the clean slab VASP printed:

```
       N       E                     dE             d eps       ncg     rms          rms(c)
DAV:   1    -0.442600984238E+04   -0.44260E+04   -0.16069E+04  5328   0.884E+02    0.440E+03
DAV:   2    -0.237449413227E+04    0.20515E+04   -0.89869E+03  5456   0.881E+02    0.272E+03
DAV:   3    -0.115185798252E+04    0.12226E+04   -0.77739E+03  5376   0.760E+02    0.120E+03
DAV:   4    -0.127067875715E+04   -0.11882E+03   -0.32662E+03  5400   0.746E+02    0.107E+03
DAV:   5    -0.118029681767E+04    0.90382E+02   -0.19183E+03  5104   0.377E+02    0.105E+03
DAV:   6    -0.116318001365E+04    0.17117E+02   -0.57921E+02  5448   0.142E+02    0.949E+02
DAV:   7    -0.112670680753E+04    0.36473E+02   -0.12762E+02  5392   0.516E+01    0.869E+02
DAV:   8    -0.108788968732E+04    0.38817E+02   -0.15524E+02  5264   0.668E+01    0.606E+02
DAV:   9    -0.104931641047E+04    0.38573E+02   -0.66167E+01  5376   0.371E+01    0.427E+02
DAV:  10    -0.100636920456E+04    0.42947E+02   -0.53951E+01  5192   0.424E+01    0.190E+02
DAV:  11    -0.980687481884E+03    0.25682E+02   -0.40920E+01  5224   0.423E+01    0.824E+01
DAV:  12    -0.966323927947E+03    0.14364E+02   -0.27895E+01  5224   0.367E+01    0.684E+01
DAV:  13    -0.961090827623E+03    0.52331E+01   -0.15345E+01  5264   0.253E+01    0.474E+01
DAV:  14    -0.957955615798E+03    0.31352E+01   -0.82584E+00  5304   0.185E+01    0.381E+01
DAV:  15    -0.956082855122E+03    0.18728E+01   -0.91832E+00  5224   0.144E+01    0.268E+01
DAV:  16    -0.956258220585E+03   -0.17537E+00   -0.41591E+00  5088   0.158E+01    0.185E+01
DAV:  17    -0.956064837505E+03    0.19338E+00   -0.85950E+00  4944   0.136E+01    0.288E+01
DAV:  18    -0.955867220801E+03    0.19762E+00   -0.71755E-01  5392   0.575E+00    0.193E+01
DAV:  19    -0.955626331382E+03    0.24089E+00   -0.52180E-01  5328   0.604E+00    0.100E+01
DAV:  20    -0.955429392112E+03    0.19694E+00   -0.41977E-01  5328   0.349E+00    0.797E+00
DAV:  21    -0.955563648470E+03   -0.13426E+00   -0.26046E-01  4944   0.404E+00    0.789E+00
DAV:  22    -0.955249525806E+03    0.31412E+00   -0.19044E-01  5088   0.477E+00    0.452E+00
DAV:  23    -0.955113349227E+03    0.13618E+00   -0.24675E-01  5224   0.328E+00    0.273E+00
DAV:  24    -0.955112385670E+03    0.96356E-03   -0.15518E-01  5264   0.195E+00    0.270E+00
DAV:  25    -0.955124630069E+03   -0.12244E-01   -0.23946E-02  5088   0.707E-01    0.289E+00
DAV:  26    -0.955119913322E+03    0.47167E-02   -0.70354E-03  5056   0.521E-01    0.328E+00
DAV:  27    -0.955045682983E+03    0.74230E-01   -0.52137E-02  5304   0.226E+00    0.218E+00
DAV:  28    -0.955012685009E+03    0.32998E-01   -0.10099E-01  5312   0.332E+00    0.301E+00
DAV:  29    -0.955017264783E+03   -0.45798E-02   -0.83445E-02  5136   0.110E+00    0.315E+00
DAV:  30    -0.955016658088E+03    0.60670E-03   -0.99637E-03  5160   0.573E-01    0.315E+00
DAV:  31    -0.955016621056E+03    0.37032E-04   -0.24626E-03  4848   0.215E-01    0.299E+00
DAV:  32    -0.955013396089E+03    0.32250E-02   -0.23741E-03  4568   0.319E-01    0.218E+00
DAV:  33    -0.955009690585E+03    0.37055E-02   -0.12151E-02  5288   0.951E-01    0.143E+00
DAV:  34    -0.955005778136E+03    0.39124E-02   -0.98395E-03  5056   0.626E-01    0.973E-01
DAV:  35    -0.955005721613E+03    0.56523E-04   -0.37164E-03  4912   0.391E-01    0.684E-01
DAV:  36    -0.955005668178E+03    0.53435E-04   -0.88792E-04  3896   0.193E-01    0.617E-01
DAV:  37    -0.955003374094E+03    0.22941E-02   -0.10854E-03  3800   0.295E-01    0.455E-01
DAV:  38    -0.955000689137E+03    0.26850E-02   -0.44091E-03  4912   0.512E-01    0.630E-01
DAV:  39    -0.954999969337E+03    0.71980E-03   -0.28928E-03  4744   0.249E-01    0.724E-01
DAV:  40    -0.954999699105E+03    0.27023E-03   -0.26517E-04  2976   0.116E-01    0.687E-01
DAV:  41    -0.954997379359E+03    0.23197E-02   -0.16869E-03  3576   0.280E-01    0.335E-01
DAV:  42    -0.954996920761E+03    0.45860E-03   -0.29837E-03  4496   0.317E-01    0.345E-01
DAV:  43    -0.954996934694E+03   -0.13933E-04   -0.13056E-03  4112   0.205E-01    0.338E-01
DAV:  44    -0.954996969192E+03   -0.34497E-04   -0.11505E-04  2432   0.938E-02
   1 F= -.95499697E+03 E0= -.95499697E+03  d E =-.117137E-29

  FREE ENERGIE OF THE ION-ELECTRON SYSTEM (eV)
  ---------------------------------------------------
  free  energy   TOTEN  =      -954.99696919 eV

  energy  without entropy=     -954.99696919  energy(sigma->0) =     -954.99696919

 dipolmoment           0.000000      0.000000     -0.175855 electrons x Angstroem
```

With NH₃:

```
       N       E                     dE             d eps       ncg     rms          rms(c)
DAV:   1    -0.198693324220E+04   -0.19869E+04   -0.36176E+03  5464   0.483E+02    0.430E+03
DAV:   2    -0.152276722518E+04    0.46417E+03   -0.31820E+03  5344   0.597E+02    0.310E+02
DAV:   3    -0.173483830042E+04   -0.21207E+03   -0.34923E+03  5456   0.603E+02    0.625E+02
DAV:   4    -0.113104999481E+04    0.60379E+03   -0.16173E+03  5096   0.398E+02    0.662E+02
DAV:   5    -0.109309487024E+04    0.37955E+02   -0.10544E+03  5432   0.163E+02    0.635E+02
DAV:   6    -0.105527544068E+04    0.37819E+02   -0.21721E+02  5464   0.646E+01    0.592E+02
DAV:   7    -0.102585796339E+04    0.29417E+02   -0.65533E+01  5528   0.483E+01    0.543E+02
DAV:   8    -0.993962018801E+03    0.31896E+02   -0.65708E+01  5344   0.546E+01    0.436E+02
DAV:   9    -0.992500591915E+03    0.14614E+01   -0.42130E+01  5480   0.280E+01    0.385E+02
DAV:  10    -0.989859212515E+03    0.26414E+01   -0.12867E+01  5392   0.362E+01    0.305E+02
DAV:  11    -0.985899228582E+03    0.39600E+01   -0.10538E+01  5104   0.244E+01    0.280E+02
DAV:  12    -0.983643803513E+03    0.22554E+01   -0.64411E+00  5432   0.296E+01    0.187E+02
DAV:  13    -0.980563884920E+03    0.30799E+01   -0.12151E+01  5360   0.188E+01    0.167E+02
DAV:  14    -0.979255410848E+03    0.13085E+01   -0.22816E+00  5208   0.183E+01    0.972E+01
DAV:  15    -0.978594235292E+03    0.66118E+00   -0.69037E+00  4992   0.105E+01    0.948E+01
DAV:  16    -0.978294145055E+03    0.30009E+00   -0.11338E+00  5384   0.843E+00    0.718E+01
DAV:  17    -0.977347583479E+03    0.94656E+00   -0.83015E-01  5144   0.828E+00    0.440E+01
DAV:  18    -0.976947469660E+03    0.40011E+00   -0.51549E-01  5432   0.781E+00    0.167E+01
DAV:  19    -0.976796531844E+03    0.15094E+00   -0.74498E-01  5248   0.765E+00    0.241E+01
DAV:  20    -0.976677305810E+03    0.11923E+00   -0.33456E-01  5256   0.513E+00    0.117E+01
DAV:  21    -0.976614953432E+03    0.62352E-01   -0.16614E-01  5392   0.300E+00    0.158E+01
DAV:  22    -0.976483342064E+03    0.13161E+00   -0.11325E-01  5424   0.337E+00    0.129E+01
DAV:  23    -0.976389701876E+03    0.93640E-01   -0.21247E-01  5424   0.444E+00    0.850E+00
DAV:  24    -0.976380048213E+03    0.96537E-02   -0.25453E-01  5376   0.297E+00    0.160E+00
DAV:  25    -0.976369096633E+03    0.10952E-01   -0.85087E-02  5080   0.216E+00    0.220E+00
DAV:  26    -0.976361761640E+03    0.73350E-02   -0.48187E-02  5440   0.105E+00    0.175E+00
DAV:  27    -0.976364054603E+03   -0.22930E-02   -0.27749E-02  5192   0.146E+00    0.935E-01
DAV:  28    -0.976360162555E+03    0.38920E-02   -0.13276E-02  5000   0.740E-01    0.951E-01
DAV:  29    -0.976359347524E+03    0.81503E-03   -0.48272E-03  5152   0.500E-01    0.615E-01
DAV:  30    -0.976356911511E+03    0.24360E-02   -0.32433E-03  4920   0.318E-01    0.629E-01
DAV:  31    -0.976353867466E+03    0.30440E-02   -0.22230E-03  4888   0.360E-01    0.371E-01
DAV:  32    -0.976353554239E+03    0.31323E-03   -0.15819E-03  4504   0.404E-01    0.101E+00
DAV:  33    -0.976351431387E+03    0.21229E-02   -0.80313E-04  3960   0.276E-01    0.583E-01
DAV:  34    -0.976350367916E+03    0.10635E-02   -0.79862E-04  3880   0.175E-01    0.505E-01
DAV:  35    -0.976350184179E+03    0.18374E-03   -0.20697E-04  2800   0.130E-01    0.509E-01
DAV:  36    -0.976348521509E+03    0.16627E-02   -0.32786E-04  2880   0.253E-01    0.498E-01
DAV:  37    -0.976347239971E+03    0.12815E-02   -0.19961E-03  3968   0.296E-01    0.278E-01
DAV:  38    -0.976347180895E+03    0.59076E-04   -0.19620E-03  4744   0.167E-01    0.187E-01
DAV:  39    -0.976347200990E+03   -0.20095E-04   -0.16190E-04  2720   0.914E-02
   1 F= -.97634720E+03 E0= -.97634720E+03  d E =-.302519E-07

  FREE ENERGIE OF THE ION-ELECTRON SYSTEM (eV)
  ---------------------------------------------------
  free  energy   TOTEN  =      -976.34720099 eV

  energy  without entropy=     -976.34720096  energy(sigma->0) =     -976.34720097

 dipolmoment           0.000000      0.000000     -0.439663 electrons x Angstroem

 POSITION                                       TOTAL-FORCE (eV/Angst)
 -----------------------------------------------------------------------------------
      3.51985      6.78049     20.40170        -0.043497     -0.019544      0.045067
      3.05681      8.32603     20.00383        -0.004341      0.013490      0.043345
      2.51743      7.05241     19.14905        -0.002264     -0.046622     -0.031545
      5.01781      7.78458      9.96155         0.031664      0.010166      0.014442
      5.83274      7.24059     15.65123         0.029450      0.014330      0.234176
      3.33291      7.42053     19.63424        -0.032354      0.044708     -0.004861
      5.47254      3.71115      8.26368        -0.055059      0.024946      0.034307
      3.63589      1.84558      8.09291        -0.202139      0.031813      0.117008
     11.37236      8.68998      8.50272        -0.073642      0.081798     -0.151627
      7.83479      4.73050      8.98216         0.042941      0.000597      0.340114
      1.86600      0.72247      9.54497        -0.049758     -0.043527      0.028369
      5.45626      5.92023      9.61925        -0.094990      0.005739      0.045612
      2.05659      3.46956      9.60181         0.026419     -0.148863      0.058383
      9.75771      6.97470      9.75484         0.126047      0.265828      0.055029
      6.77765      0.78079     10.46700         0.073744     -0.024320     -0.087922
      6.19558      3.60029     10.85183         0.012166     -0.046755     -0.066744
      4.05465      1.66154     10.70864         0.069821      0.026715      0.021764
      3.25809      8.02928     10.90973        -0.068282     -0.006471     -0.012495
      2.27116      5.55301     11.63914        -0.125130     -0.065912     -0.156523
      6.14150      7.81648     11.69263        -0.083337      0.002302     -0.055284
      9.03497      3.29113     11.83574        -0.008770     -0.017416      0.045348
      8.12073      5.92320     12.03444         0.111327     -0.025254     -0.664540
      8.60230      8.59383     12.40291        -0.022287     -0.109935     -0.041577
      3.92393      3.54902     12.40535        -0.189022      0.299199      0.138750
      1.44346      1.02780     12.64601        -0.123431      0.028156      0.122173
      4.51460      6.08569     12.92394         0.067284     -0.046231      0.004834
      7.58322      1.36827     13.10006         0.073097      0.070676     -0.105656
      6.29522      3.58916     13.68527         0.071435      0.124469      0.465414
      4.47093      1.44042     13.97759        -0.105676     -0.024245      0.222270
      7.05314      7.26220     14.08774         0.004157     -0.031084      0.097925
      3.15943      8.05982     14.16895        -0.164379      0.295546     -0.126267
      2.50772      4.89227     14.25827        -0.050147      0.006610      0.019814
      9.42686      2.76386     14.51119        -0.006165      0.017884     -0.315709
      8.09395      4.96885     15.14939        -0.038194     -0.143948      0.247787
      2.43258      0.29704     15.27557        -0.004142      0.101918     -0.046465
      5.47870      5.23460     15.57634         0.197250     -0.104037     -0.163995
      3.06368      2.79213     15.81191         0.069770     -0.057019      0.056182
     10.27673      6.72068     15.81710        -0.077671      0.021920      0.091792
      7.64663      0.38645     16.35490        -0.294896      0.349629      0.208118
      6.64643      2.97777     16.32682        -0.091599      0.193463     -0.223961
      4.67169      0.74348     16.58818         0.086759      0.042887     -0.060939
      3.95662      7.44896     16.57079        -0.026243      0.088183     -0.055387
      2.85800      4.64612     17.62828        -0.639834     -0.038477     -0.641037
      6.69064      7.39810     17.56544         0.321855     -0.057607      0.027680
      9.38684      2.78179     17.30552         0.026227      0.575866     -0.568226
      8.82397      5.71000     17.80705         0.297893     -0.431471     -0.352336
      9.06485      8.37960     18.61160        -0.000430      0.142862     -0.206461
      4.91496      2.81223     18.65490         0.412403     -0.493762     -0.337258
      1.72446      0.50960     18.45092         0.068757      0.116757     -0.021446
      5.17584      5.53097     18.52862         0.201374     -0.158154      0.072704
      8.00090      1.42092     19.20864        -0.618248     -0.033959     -0.409610
      7.55518      6.60437     19.91819        -0.013547     -0.038685      0.044530
      3.54203      4.54493     20.20720         0.010449     -0.001199      0.180954
      1.54455      2.70608     19.82995        -0.011158     -0.001380      0.155863
      6.16836      4.49689      9.41615         0.099418     -0.029273     -0.058063
      2.89648      1.93431      9.46554         0.041842      0.242032      0.059390
     10.75923      8.40643      9.90870        -0.062862     -0.332791      0.178173
      7.46907      7.38531     12.55226        -0.003795      0.065160     -0.018499
      3.33587      4.99975     12.81746         0.554693     -0.188282      0.391287
      9.07887      2.13609     13.03876         0.333062     -0.312368      0.232506
      6.61342      4.19178     15.17513        -0.393737      0.238937     -0.292287
      3.62797      1.33087     15.41244        -0.514823     -0.076824     -0.422203
     11.41896      7.93150     15.70552         0.552275     -0.988699     -0.026914
      8.02269      6.98362     18.47003        -0.236669      0.308045     -0.105917
      4.11525      4.34240     18.76103        -0.050911      0.199507      0.142211
      0.85528      1.85904     18.71445         0.362054     -0.208029      0.237951
      4.37399      8.06015     12.66179        -0.006121      0.040652      0.038059
      4.92691      7.51524     18.42806        -0.222579      0.053510     -0.064171
      9.40355      4.95394     10.39230         0.093873      0.199822      0.276163
      5.65655      1.85034     12.15545        -0.442736      0.044147     -1.125584
     10.05437      4.48135     16.07190         0.553672      0.046922      1.316131
      6.31905      1.35453     17.79272         0.231686     -0.085049      0.909883
 -----------------------------------------------------------------------------------
    total drift:                                0.002859     -0.009776      0.383408
```

For NH₃ alone:

```
  FREE ENERGIE OF THE ION-ELECTRON SYSTEM (eV)
  ---------------------------------------------------
  free  energy   TOTEN  =       -20.19720939 eV

  energy  without entropy=      -20.19720939  energy(sigma->0) =      -20.19720939
```

So E = −976.3472 − (−954.9970) − (−20.1972) = −1.153 eV, against PET-MAD's −1.395. The largest force on the molecule's atoms is 0.07 eV/Å.

With H₂O:

```
       N       E                     dE             d eps       ncg     rms          rms(c)
DAV:   1    -0.103648538845E+04   -0.10365E+04   -0.26307E+01  5136   0.933E+01    0.108E+02
DAV:   2    -0.108888132849E+04   -0.52396E+02   -0.13956E+02  5020   0.178E+02    0.285E+02
DAV:   3    -0.108434885816E+04    0.45325E+01   -0.15440E+02  5408   0.446E+01    0.203E+02
DAV:   4    -0.100698368734E+04    0.77365E+02   -0.74963E+01  5072   0.634E+01    0.695E+01
DAV:   5    -0.984394471696E+03    0.22589E+02   -0.35087E+01  5216   0.257E+01    0.221E+01
DAV:   6    -0.978749312456E+03    0.56452E+01   -0.84048E+00  5272   0.151E+01    0.165E+01
DAV:   7    -0.977208743453E+03    0.15406E+01   -0.31771E+00  5312   0.841E+00    0.144E+01
DAV:   8    -0.975374880603E+03    0.18339E+01   -0.62216E-01  5080   0.775E+00    0.127E+01
DAV:   9    -0.970517279750E+03    0.48576E+01   -0.57882E+00  4464   0.401E+01    0.853E+00
DAV:  10    -0.971202620110E+03   -0.68534E+00   -0.61025E+00  5360   0.771E+00    0.651E+00
DAV:  11    -0.971249531328E+03   -0.46911E-01   -0.87620E-01  5416   0.422E+00    0.624E+00
DAV:  12    -0.971366544401E+03   -0.11701E+00   -0.24202E-01  4736   0.331E+00    0.500E+00
DAV:  13    -0.971162040417E+03    0.20450E+00   -0.37960E-01  5096   0.744E+00    0.376E+00
DAV:  14    -0.971159170887E+03    0.28695E-02   -0.25554E-01  5464   0.290E+00    0.176E+00
DAV:  15    -0.971171342374E+03   -0.12171E-01   -0.12888E-01  5032   0.224E+00    0.243E+00
DAV:  16    -0.971163729229E+03    0.76131E-02   -0.71921E-02  4168   0.195E+00    0.113E+00
DAV:  17    -0.971160093237E+03    0.36360E-02   -0.28678E-02  5360   0.128E+00    0.727E-01
DAV:  18    -0.971165237726E+03   -0.51445E-02   -0.22336E-02  4952   0.772E-01    0.106E+00
DAV:  19    -0.971167574245E+03   -0.23365E-02   -0.12090E-02  4592   0.475E-01    0.932E-01
DAV:  20    -0.971163472495E+03    0.41018E-02   -0.35621E-03  3912   0.467E-01    0.486E-01
DAV:  21    -0.971164353675E+03   -0.88118E-03   -0.29720E-03  4376   0.226E-01    0.280E-01
DAV:  22    -0.971165011756E+03   -0.65808E-03   -0.59243E-04  3360   0.161E-01    0.207E-01
DAV:  23    -0.971165906300E+03   -0.89454E-03   -0.56921E-04  3104   0.222E-01    0.310E-01
DAV:  24    -0.971165982792E+03   -0.76492E-04   -0.44883E-04  2664   0.210E-01    0.150E-01
DAV:  25    -0.971166697195E+03   -0.71440E-03   -0.43892E-04  3000   0.111E-01    0.643E-02
DAV:  26    -0.971167613889E+03   -0.91669E-03   -0.22086E-04  2568   0.134E-01    0.121E-01
DAV:  27    -0.971168587897E+03   -0.97401E-03   -0.26605E-04  2520   0.142E-01    0.186E-02
DAV:  28    -0.971169821087E+03   -0.12332E-02   -0.56146E-04  3296   0.113E-01    0.939E-02
DAV:  29    -0.971170591416E+03   -0.77033E-03   -0.11717E-04  2232   0.916E-02    0.110E-01
DAV:  30    -0.971171093205E+03   -0.50179E-03   -0.10837E-04  2112   0.865E-02    0.942E-02
DAV:  31    -0.971171449792E+03   -0.35659E-03   -0.11229E-04  2088   0.755E-02    0.625E-02
DAV:  32    -0.971171674068E+03   -0.22428E-03   -0.51922E-05  1872   0.777E-02    0.482E-02
DAV:  33    -0.971171861064E+03   -0.18700E-03   -0.99711E-05  2024   0.681E-02    0.192E-02
DAV:  34    -0.971171976492E+03   -0.11543E-03   -0.52436E-05  1872   0.721E-02    0.238E-02
DAV:  35    -0.971172078926E+03   -0.10243E-03   -0.36604E-05  1776   0.609E-02    0.918E-03
DAV:  36    -0.971172136222E+03   -0.57296E-04   -0.35005E-05  1776   0.555E-02
   1 F= -.97117214E+03 E0= -.97117214E+03  d E =-.662659E-34

  FREE ENERGIE OF THE ION-ELECTRON SYSTEM (eV)
  ---------------------------------------------------
  free  energy   TOTEN  =      -971.17213622 eV

  energy  without entropy=     -971.17213622  energy(sigma->0) =     -971.17213622

 dipolmoment           0.000000      0.000000     -0.155554 electrons x Angstroem

 POSITION                                       TOTAL-FORCE (eV/Angst)
 -----------------------------------------------------------------------------------
      4.49274      0.00549     20.06911        -0.076012     -0.044993      0.099599
      4.03328      1.51709     20.01670        -0.094279     -0.002593      0.090086
      5.01781      7.78458      9.96155         0.033642      0.009301      0.029542
      5.83274      7.24059     15.65123         0.083543     -0.115210     -0.105883
      5.47254      3.71115      8.26368        -0.064139      0.012378      0.014135
      3.63589      1.84558      8.09291        -0.189318      0.029525      0.089100
     11.37236      8.68998      8.50272        -0.062072      0.086273     -0.177739
      7.83479      4.73050      8.98216         0.026684     -0.000606      0.323778
      1.86600      0.72247      9.54497        -0.047889     -0.041487      0.027650
      5.45626      5.92023      9.61925        -0.094789      0.007138      0.043814
      2.05659      3.46956      9.60181         0.041234     -0.168433      0.048650
      9.75771      6.97470      9.75484         0.125423      0.268021      0.051135
      6.77765      0.78079     10.46700         0.076814     -0.028045     -0.094037
      6.19558      3.60029     10.85183         0.010765     -0.024633     -0.103411
      4.05465      1.66154     10.70864         0.048777      0.028933      0.005276
      3.25809      8.02928     10.90973        -0.072408     -0.004711     -0.016509
      2.27116      5.55301     11.63914        -0.129627     -0.065765     -0.159398
      6.14150      7.81648     11.69263        -0.095130      0.006924     -0.062283
      9.03497      3.29113     11.83574        -0.002074     -0.016297      0.041268
      8.12073      5.92320     12.03444         0.116241     -0.026102     -0.673951
      8.60230      8.59383     12.40291        -0.014201     -0.078896     -0.034862
      3.92393      3.54902     12.40535        -0.192587      0.290543      0.138425
      1.44346      1.02780     12.64601        -0.108246      0.012615      0.120187
      4.51460      6.08569     12.92394         0.054697     -0.042001     -0.002021
      7.58322      1.36827     13.10006         0.103596      0.070626     -0.121490
      6.29522      3.58916     13.68527        -0.003334      0.125221      0.214110
      4.47093      1.44042     13.97759        -0.181424     -0.104013      0.477154
      7.05314      7.26220     14.08774         0.002459     -0.007369      0.053365
      3.15943      8.05982     14.16895        -0.147616      0.231170     -0.144747
      2.50772      4.89227     14.25827        -0.039420     -0.008377      0.015548
      9.42686      2.76386     14.51119         0.011964      0.004186     -0.266961
      8.09395      4.96885     15.14939         0.239207     -0.000872      0.243671
      2.43258      0.29704     15.27557         0.000167      0.109938      0.011224
      5.47870      5.23460     15.57634        -0.020950     -0.050541      0.139754
      3.06368      2.79213     15.81191         0.149703     -0.238299     -0.090095
     10.27673      6.72068     15.81710        -0.250086     -0.113946      0.172609
      7.65902      0.38961     16.31715        -0.328034      0.416267      0.265747
      6.69595      2.94385     16.26298        -0.076144     -0.020349      0.047217
      4.63968      0.77029     16.63100         0.252708     -0.002591      0.187136
      3.97635      7.46347     16.56896         0.098220      0.000893     -0.015264
      2.92000      4.71066     17.54314        -0.453231     -0.021966     -0.357584
      6.93899      7.27834     17.33943         0.013835      0.030419      0.011250
      9.52704      2.69531     17.34084         0.049584      0.393103     -0.333907
      8.88355      5.44493     17.83764         0.141252     -0.236181     -0.217609
      9.35121      8.17004     18.29258        -0.146469      0.152106     -0.214282
      5.12923      3.14445     18.43576         0.145160     -0.298228     -0.178754
      1.65638      0.43016     18.60049         0.085334     -0.024969     -0.038063
      5.01232      5.87291     18.76796         0.038718     -0.058766      0.027494
      7.93354      1.51576     19.20081        -0.435354      0.035484     -0.381445
      7.67523      6.83501     19.79011        -0.044360     -0.055209      0.044187
      3.48237      4.32796     20.13287        -0.114732     -0.004438      0.151789
      1.50595      2.64379     19.92472         0.054200      0.112893      0.080558
      4.75894      0.90746     19.83793         0.229541      0.013707     -0.295178
      6.16836      4.49689      9.41615         0.110130     -0.039892     -0.017286
      2.89648      1.93431      9.46554         0.041767      0.245699      0.082997
     10.75923      8.40643      9.90870        -0.072061     -0.330500      0.196162
      7.46907      7.38531     12.55226        -0.011321      0.029552      0.003589
      3.33587      4.99975     12.81746         0.570628     -0.191571      0.404191
      9.07887      2.13609     13.03876         0.266839     -0.313028      0.239876
      6.61342      4.19178     15.17513        -0.120877     -0.164781     -0.429158
      3.62797      1.33087     15.41244        -0.627955      0.271990     -0.589238
     11.41896      7.93150     15.70552         0.377023     -0.505545     -0.029430
      8.21134      6.89373     18.30489        -0.056311      0.156583      0.036076
      4.13452      4.50888     18.72624         0.263279      0.138216      0.046021
      0.83215      1.83073     18.77439         0.082253     -0.373120      0.295040
      4.37399      8.06015     12.66179        -0.013592      0.034699      0.047062
      5.06765      7.63803     18.18140         0.041060      0.008942      0.057342
      9.40355      4.95394     10.39230         0.095737      0.212003      0.330868
      5.65655      1.85034     12.15545        -0.322666      0.133112     -1.109032
     10.05437      4.48135     16.07190         0.404599      0.094285      0.881308
      6.27970      1.33614     17.84690         0.221925      0.051579      0.373627
 -----------------------------------------------------------------------------------
    total drift:                                0.015165     -0.005174     -0.039770
```

For H₂O alone:

```
  FREE ENERGIE OF THE ION-ELECTRON SYSTEM (eV)
  ---------------------------------------------------
  free  energy   TOTEN  =       -15.06444121 eV

  energy  without entropy=      -15.06444121  energy(sigma->0) =      -15.06444121
```

So E = −971.1721 − (−954.9970) − (−15.0644) = −1.111 eV, against PET-MAD's −1.188. The largest force on the molecule's atoms is 0.37 eV/Å.

With CO₂:

```
       N       E                     dE             d eps       ncg     rms          rms(c)
DAV:   1    -0.119654749762E+04   -0.11965E+04   -0.10407E+02  4768   0.169E+02    0.122E+02
DAV:   2    -0.109080072702E+04    0.10575E+03   -0.35730E+02  5168   0.239E+02    0.193E+02
DAV:   3    -0.106185628401E+04    0.28944E+02   -0.97258E+01  5160   0.530E+01    0.131E+02
DAV:   4    -0.994138187437E+03    0.67718E+02   -0.79981E+01  4904   0.102E+02    0.250E+01
DAV:   5    -0.987231034303E+03    0.69072E+01   -0.27892E+01  5368   0.278E+01    0.219E+01
DAV:   6    -0.986851823569E+03    0.37921E+00   -0.63559E+00  5464   0.120E+01    0.157E+01
DAV:   7    -0.984476968515E+03    0.23749E+01   -0.91507E-01  5272   0.117E+01    0.143E+01
DAV:   8    -0.980298889503E+03    0.41781E+01   -0.46028E+00  4520   0.344E+01    0.959E+00
DAV:   9    -0.980869615751E+03   -0.57073E+00   -0.56489E+00  5464   0.730E+00    0.790E+00
DAV:  10    -0.981059039196E+03   -0.18942E+00   -0.51442E-01  5504   0.407E+00    0.673E+00
DAV:  11    -0.980706680873E+03    0.35236E+00   -0.63711E-01  4912   0.797E+00    0.474E+00
DAV:  12    -0.980734051912E+03   -0.27371E-01   -0.39554E-01  5456   0.394E+00    0.295E+00
DAV:  13    -0.980652306514E+03    0.81745E-01   -0.23227E-01  5312   0.399E+00    0.164E+00
DAV:  14    -0.980662850722E+03   -0.10544E-01   -0.16035E-01  5552   0.192E+00    0.125E+00
DAV:  15    -0.980651763086E+03    0.11088E-01   -0.85103E-02  4888   0.180E+00    0.102E+00
DAV:  16    -0.980655846924E+03   -0.40838E-02   -0.33186E-02  5080   0.104E+00    0.717E-01
DAV:  17    -0.980662028109E+03   -0.61812E-02   -0.77506E-02  4824   0.186E+00    0.113E+00
DAV:  18    -0.980654337924E+03    0.76902E-02   -0.33498E-02  4704   0.109E+00    0.264E-01
DAV:  19    -0.980655702350E+03   -0.13644E-02   -0.14202E-02  5096   0.453E-01    0.243E-01
DAV:  20    -0.980656865759E+03   -0.11634E-02   -0.34741E-03  4304   0.250E-01    0.267E-01
DAV:  21    -0.980657537073E+03   -0.67131E-03   -0.74022E-04  3464   0.145E-01    0.246E-01
DAV:  22    -0.980658482128E+03   -0.94506E-03   -0.92115E-04  3592   0.199E-01    0.113E-01
DAV:  23    -0.980659883551E+03   -0.14014E-02   -0.15814E-03  3544   0.230E-01    0.134E-01
DAV:  24    -0.980660302551E+03   -0.41900E-03   -0.80059E-04  3632   0.154E-01    0.120E-01
DAV:  25    -0.980660319824E+03   -0.17273E-04   -0.16739E-04  2464   0.869E-02
   1 F= -.98066032E+03 E0= -.98066032E+03  d E =-.485617E-65

  FREE ENERGIE OF THE ION-ELECTRON SYSTEM (eV)
  ---------------------------------------------------
  free  energy   TOTEN  =      -980.66031982 eV

  energy  without entropy=     -980.66031982  energy(sigma->0) =     -980.66031982

 dipolmoment           0.000000      0.000000     -0.131931 electrons x Angstroem

 POSITION                                       TOTAL-FORCE (eV/Angst)
 -----------------------------------------------------------------------------------
      5.01781      7.78458      9.96155         0.033465      0.009252      0.023460
      5.83274      7.24059     15.65123         0.092618     -0.100381     -0.023065
      3.81782      0.54474     20.81707        -0.112038     -0.091670      0.077762
      5.47254      3.71115      8.26368        -0.060397      0.016097      0.020639
      3.63589      1.84558      8.09291        -0.193183      0.030600      0.096971
     11.37236      8.68998      8.50272        -0.065835      0.084799     -0.167698
      7.83479      4.73050      8.98216         0.027332     -0.001099      0.328554
      1.86600      0.72247      9.54497        -0.047130     -0.040464      0.028386
      5.45626      5.92023      9.61925        -0.093636      0.004257      0.046330
      2.05659      3.46956      9.60181         0.040385     -0.167359      0.051951
      9.75771      6.97470      9.75484         0.126301      0.267490      0.054379
      6.77765      0.78079     10.46700         0.074887     -0.025472     -0.088513
      6.19558      3.60029     10.85183         0.010985     -0.029303     -0.096255
      4.05465      1.66154     10.70864         0.055120      0.028252      0.011241
      3.25809      8.02928     10.90973        -0.070609     -0.004274     -0.011130
      2.27116      5.55301     11.63914        -0.133270     -0.066181     -0.163322
      6.14150      7.81648     11.69263        -0.094662      0.005983     -0.053666
      9.03497      3.29113     11.83574        -0.002736     -0.010688      0.036351
      8.12073      5.92320     12.03444         0.113377     -0.022647     -0.669538
      8.60230      8.59383     12.40291        -0.016644     -0.083796     -0.033449
      3.92393      3.54902     12.40535        -0.188850      0.287170      0.138836
      1.44346      1.02780     12.64601        -0.110454      0.004404      0.121523
      4.51460      6.08569     12.92394         0.056351     -0.032592     -0.002008
      7.58322      1.36827     13.10006         0.087092      0.069661     -0.119895
      6.29522      3.58916     13.68527         0.007400      0.144078      0.247936
      4.47093      1.44042     13.97759        -0.148850     -0.102719      0.467211
      7.05314      7.26220     14.08774         0.001547     -0.009790      0.065321
      3.15943      8.05982     14.16895        -0.116549      0.235221     -0.134714
      2.50772      4.89227     14.25827        -0.009844      0.006209     -0.027128
      9.42686      2.76386     14.51119        -0.003133     -0.021564     -0.331582
      8.09395      4.96885     15.14939         0.124040     -0.042655      0.216106
      2.43258      0.29704     15.27557        -0.012255      0.118828     -0.006658
      5.47870      5.23460     15.57634         0.003565     -0.065570      0.110046
      3.06368      2.79213     15.81191         0.169301     -0.281349     -0.113073
     10.27673      6.72068     15.81710        -0.138698     -0.001921      0.123439
      7.64247      0.38589     16.31925        -0.356253      0.452443      0.305710
      6.68925      2.94084     16.26365        -0.069907     -0.006683      0.048010
      4.63065      0.76342     16.63648         0.243756      0.006894      0.172826
      3.97179      7.47269     16.57990         0.100694      0.007107     -0.034966
      2.90914      4.68294     17.55431        -0.488700     -0.025021     -0.402234
      6.91891      7.27454     17.37994         0.007914      0.020425      0.005404
      9.49558      2.66874     17.31144         0.066007      0.400254     -0.352349
      8.91069      5.46621     17.80819         0.139880     -0.237154     -0.250694
      9.28824      8.21749     18.36571        -0.132786      0.147626     -0.179474
      5.10766      3.09793     18.45404         0.205722     -0.329453     -0.201579
      1.62942      0.43238     18.63623         0.094943      0.032209     -0.022456
      5.01226      5.84586     18.73563         0.044215     -0.061975      0.036205
      7.90709      1.53977     19.20574        -0.453127      0.016212     -0.404162
      7.67053      6.70311     19.79830        -0.033855     -0.057338      0.047438
      3.48274      4.34865     20.14549        -0.084464      0.003007      0.105441
      1.46486      2.71081     19.88212         0.087920      0.064952      0.120657
      2.96854      0.14992     21.48755        -0.117961     -0.027916      0.070664
      4.68585      0.94837     20.15358         0.251963      0.093345     -0.259281
      6.16836      4.49689      9.41615         0.108708     -0.039784     -0.034652
      2.89648      1.93431      9.46554         0.043355      0.244804      0.071051
     10.75923      8.40643      9.90870        -0.069728     -0.332106      0.183540
      7.46907      7.38531     12.55226        -0.008539      0.033754     -0.006242
      3.33587      4.99975     12.81746         0.558293     -0.193676      0.417328
      9.07887      2.13609     13.03876         0.284495     -0.302359      0.260120
      6.61342      4.19178     15.17513        -0.125862     -0.092589     -0.466736
      3.62797      1.33087     15.41244        -0.678645      0.254724     -0.539013
     11.41896      7.93150     15.70552         0.299412     -0.617417      0.022644
      8.19993      6.88344     18.33268        -0.111067      0.196882      0.029317
      4.12865      4.48550     18.73405         0.226020      0.119993      0.117766
      0.80843      1.84380     18.76717         0.080770     -0.349391      0.290084
      4.37399      8.06015     12.66179        -0.012592      0.035825      0.048741
      5.04559      7.63850     18.21491         0.044981     -0.023595      0.025594
      9.40355      4.95394     10.39230         0.096743      0.210102      0.320472
      5.65655      1.85034     12.15545        -0.332990      0.121165     -1.122428
     10.05437      4.48135     16.07190         0.416564      0.056626      1.041782
      6.28382      1.34215     17.83030         0.269126      0.067297      0.310723
 -----------------------------------------------------------------------------------
    total drift:                               -0.004136     -0.001987      0.032637
```

For CO₂ alone:

```
  FREE ENERGIE OF THE ION-ELECTRON SYSTEM (eV)
  ---------------------------------------------------
  free  energy   TOTEN  =       -25.19075556 eV

  energy  without entropy=      -25.19075556  energy(sigma->0) =      -25.19075556
```

So E = −980.6603 − (−954.9970) − (−25.1908) = −0.473 eV, against PET-MAD's −0.697. The largest force on the molecule's atoms is 0.37 eV/Å.

With H₂O, split:

```
       N       E                     dE             d eps       ncg     rms          rms(c)
DAV:   1    -0.130460080363E+04   -0.13046E+04   -0.84832E+02  5368   0.370E+02    0.983E+02
DAV:   2    -0.114601126343E+04    0.15859E+03   -0.97025E+02  5344   0.247E+02    0.819E+01
DAV:   3    -0.105688512518E+04    0.89126E+02   -0.39570E+02  5288   0.188E+02    0.153E+02
DAV:   4    -0.101813978549E+04    0.38745E+02   -0.18129E+02  5056   0.124E+02    0.152E+02
DAV:   5    -0.995556978978E+03    0.22583E+02   -0.44385E+01  5168   0.557E+01    0.145E+02
DAV:   6    -0.982335634521E+03    0.13221E+02   -0.39826E+01  5312   0.385E+01    0.123E+02
DAV:   7    -0.978200541773E+03    0.41351E+01   -0.12956E+01  5296   0.210E+01    0.102E+02
DAV:   8    -0.973703505654E+03    0.44970E+01   -0.38466E+00  5312   0.188E+01    0.682E+01
DAV:   9    -0.971214418461E+03    0.24891E+01   -0.53287E+00  5200   0.234E+01    0.301E+01
DAV:  10    -0.972136761847E+03   -0.92234E+00   -0.51132E+00  4624   0.196E+01    0.313E+01
DAV:  11    -0.970994825329E+03    0.11419E+01   -0.13475E+00  4976   0.129E+01    0.175E+01
DAV:  12    -0.970768891264E+03    0.22593E+00   -0.15995E+00  5304   0.657E+00    0.120E+01
DAV:  13    -0.970669379414E+03    0.99512E-01   -0.57044E-01  5480   0.352E+00    0.767E+00
DAV:  14    -0.970758198394E+03   -0.88819E-01   -0.18939E-01  5080   0.391E+00    0.105E+01
DAV:  15    -0.970503534223E+03    0.25466E+00   -0.15660E-01  5264   0.603E+00    0.670E+00
DAV:  16    -0.970474125438E+03    0.29409E-01   -0.27861E-01  5248   0.312E+00    0.512E+00
DAV:  17    -0.970465154003E+03    0.89714E-02   -0.10364E-01  5328   0.148E+00    0.372E+00
DAV:  18    -0.970464493712E+03    0.66029E-03   -0.28572E-02  5064   0.100E+00    0.326E+00
DAV:  19    -0.970442761721E+03    0.21732E-01   -0.16928E-02  5256   0.182E+00    0.155E+00
DAV:  20    -0.970444618272E+03   -0.18566E-02   -0.35324E-02  5200   0.161E+00    0.119E+00
DAV:  21    -0.970438002931E+03    0.66153E-02   -0.30958E-02  5136   0.133E+00    0.284E-01
DAV:  22    -0.970439225256E+03   -0.12223E-02   -0.14612E-02  4800   0.693E-01    0.339E-01
DAV:  23    -0.970439738901E+03   -0.51365E-03   -0.57164E-03  4648   0.299E-01    0.346E-01
DAV:  24    -0.970439974510E+03   -0.23561E-03   -0.18611E-03  3944   0.230E-01    0.197E-01
DAV:  25    -0.970440834384E+03   -0.85987E-03   -0.11690E-03  4248   0.196E-01    0.177E-01
DAV:  26    -0.970441884985E+03   -0.10506E-02   -0.79541E-04  3624   0.352E-01    0.137E-01
DAV:  27    -0.970442314638E+03   -0.42965E-03   -0.17087E-03  4352   0.289E-01    0.222E-01
DAV:  28    -0.970442475301E+03   -0.16066E-03   -0.79470E-04  4032   0.148E-01    0.210E-01
DAV:  29    -0.970442471798E+03    0.35032E-05   -0.84420E-05  2432   0.879E-02
   1 F= -.97044247E+03 E0= -.97044247E+03  d E =-.603579E-56

  FREE ENERGIE OF THE ION-ELECTRON SYSTEM (eV)
  ---------------------------------------------------
  free  energy   TOTEN  =      -970.44247180 eV

  energy  without entropy=     -970.44247180  energy(sigma->0) =     -970.44247180

 dipolmoment           0.000000      0.000000     -0.132171 electrons x Angstroem

 POSITION                                       TOTAL-FORCE (eV/Angst)
 -----------------------------------------------------------------------------------
      4.32966      2.00683     19.91687        -0.154084      0.182353      0.187105
      4.05964      5.03692     16.59564         0.083821     -0.000985      0.004259
      5.01781      7.78458      9.96155         0.035143      0.010082      0.011268
      5.83274      7.24059     15.65123         0.139101     -0.043206     -0.029634
      5.47254      3.71115      8.26368        -0.054874      0.023198      0.040642
      3.63589      1.84558      8.09291        -0.202275      0.032448      0.122141
     11.37236      8.68998      8.50272        -0.072577      0.082128     -0.150397
      7.83479      4.73050      8.98216         0.041883      0.001127      0.348974
      1.86600      0.72247      9.54497        -0.047154     -0.039786      0.027910
      5.45626      5.92023      9.61925        -0.098031      0.006350      0.050853
      2.05659      3.46956      9.60181         0.030043     -0.149392      0.065006
      9.75771      6.97470      9.75484         0.123714      0.251440      0.060403
      6.77765      0.78079     10.46700         0.082635     -0.036272     -0.099587
      6.19558      3.60029     10.85183         0.008484     -0.019383     -0.110420
      4.05465      1.66154     10.70864         0.039971      0.034571     -0.004460
      3.25809      8.02928     10.90973        -0.067261     -0.009369     -0.012212
      2.27116      5.55301     11.63914        -0.075791     -0.073598     -0.109637
      6.14150      7.81648     11.69263        -0.107762      0.004513     -0.062374
      9.03497      3.29113     11.83574         0.003958     -0.003054      0.030240
      8.12073      5.92320     12.03444         0.127763     -0.037240     -0.681732
      8.60230      8.59383     12.40291        -0.030523     -0.120829     -0.041673
      3.92393      3.54902     12.40535        -0.224945      0.353670      0.152300
      1.44346      1.02780     12.64601        -0.115142      0.021505      0.120626
      4.51460      6.08569     12.92394         0.036882     -0.048359     -0.002629
      7.58322      1.36827     13.10006         0.143122      0.089113     -0.127827
      6.29522      3.58916     13.68527        -0.006208      0.239070      0.046826
      4.47093      1.44042     13.97759        -0.087565     -0.070457      0.270800
      7.05314      7.26220     14.08774         0.003809     -0.019930      0.064858
      3.15943      8.05982     14.16895        -0.074725      0.164517     -0.137086
      2.50772      4.89227     14.25827        -0.114217     -0.002726      0.267790
      9.42686      2.76386     14.51119         0.020015      0.073900     -0.308126
      8.09395      4.96885     15.14939         0.399039     -0.066276      0.334329
      2.43258      0.29704     15.27557        -0.045373      0.031544     -0.038677
      5.47870      5.23460     15.57634        -0.912816      0.711523      0.452140
      3.06368      2.79213     15.81191         0.045405      0.077995     -0.011130
     10.27673      6.72068     15.81710        -0.027667     -0.314600      0.151658
      7.60770      0.37200     16.29069        -0.269651      0.302272      0.277171
      6.64562      2.92698     16.20175        -0.061177     -0.141433      0.199847
      4.63390      0.77792     16.62655         0.235340      0.038470      0.220367
      3.98722      7.52389     16.60867         0.007767     -0.035409     -0.048856
      3.40708      4.86363     17.31907        -0.466045     -0.095780     -0.221371
      6.92543      7.12937     17.42655         0.110170     -0.022211      0.050617
      9.52835      2.72140     17.27928         0.052070      0.419159     -0.301396
      9.04927      5.37101     17.79965         0.133156     -0.191879     -0.291850
      9.32855      8.07802     18.33020         0.015221      0.383220     -0.170595
      5.74938      3.78462     18.43090         0.181541     -0.408030     -0.140053
      1.88462      0.60019     18.60271         0.070980     -0.037515     -0.021865
      4.85507      6.20909     19.22482         0.004906     -0.062049      0.108490
      8.05849      1.33884     19.16039        -0.565160      0.036795     -0.418704
      7.78411      6.55466     19.81659        -0.054715     -0.088975      0.071102
      3.64503      3.99534     19.96494        -0.136684     -0.140945      0.121062
      1.38201      2.81414     19.88827         0.083203      0.106248      0.093189
      4.97213      1.39891     19.52907         0.325177     -0.188489     -0.546453
      6.16836      4.49689      9.41615         0.107125     -0.049681     -0.049607
      2.89648      1.93431      9.46554         0.057343      0.237141      0.048248
     10.75923      8.40643      9.90870        -0.062663     -0.315813      0.161307
      7.46907      7.38531     12.55226         0.005219      0.068233      0.004961
      3.33587      4.99975     12.81746         0.659312     -0.199343      0.145200
      9.07887      2.13609     13.03876         0.247601     -0.333543      0.257866
      6.61342      4.19178     15.17513         0.473140     -1.047045     -0.860675
      3.62797      1.33087     15.41244        -0.367883     -0.018507     -0.308548
     11.41896      7.93150     15.70552         0.439169     -0.031439      0.317129
      8.25370      6.77949     18.34706        -0.223687      0.118025     -0.072883
      4.45367      4.68958     18.81601         0.171931      0.326373      0.014298
      0.88282      1.87914     18.74765         0.150671     -0.347247      0.291577
      4.37399      8.06015     12.66179        -0.010579      0.029957      0.050150
      5.16664      7.77282     18.22552         0.041094      0.063017     -0.022970
      9.40355      4.95394     10.39230         0.050079      0.198773      0.281668
      5.65655      1.85034     12.15545        -0.353037      0.109656     -0.942179
     10.05437      4.48135     16.07190        -0.156861     -0.136909      0.392262
      6.27525      1.27865     17.94451         0.260130      0.119316      0.428971
 -----------------------------------------------------------------------------------
    total drift:                                0.018413     -0.006259      0.261795
```

So E = −970.4425 − (−954.9970) − (−15.0644) = −0.381 eV, against PET-MAD's −0.656. The largest force on the molecule's atoms is 0.66 eV/Å.

### Result

| Molecule | PET-MAD (eV) | DFT at that geometry, where checked (eV) | Closest contacts (Å) |
| --- | --- | --- | --- |
| NH₃ | −1.39 | −1.15 | N–Cu 2.00, H–O 2.24 |
| H₂O | −1.19 | −1.11 | H–O 2.17, O–Pa 2.54 |
| CO | −0.85 |  | C–Cu 1.85, O–Cu 2.97 |
| CO₂ | −0.70 | −0.47 | O–O 2.77, C–O 3.08 |
| H₂O, split | −0.66 | −0.38 | H–O 0.99, O–Pa 2.06 |

DFT differs from PET-MAD by +0.24, +0.08, +0.22 and +0.27 eV. The largest in size, 0.27 eV, is taken as PET-MAD's error bar for the molecules that were checked.

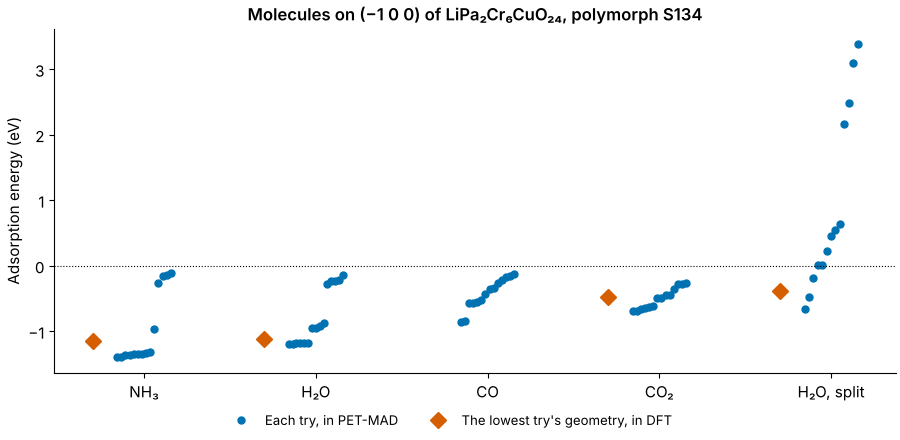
The adsorption energy at the end of each try that counts. Below zero the molecule is bound.

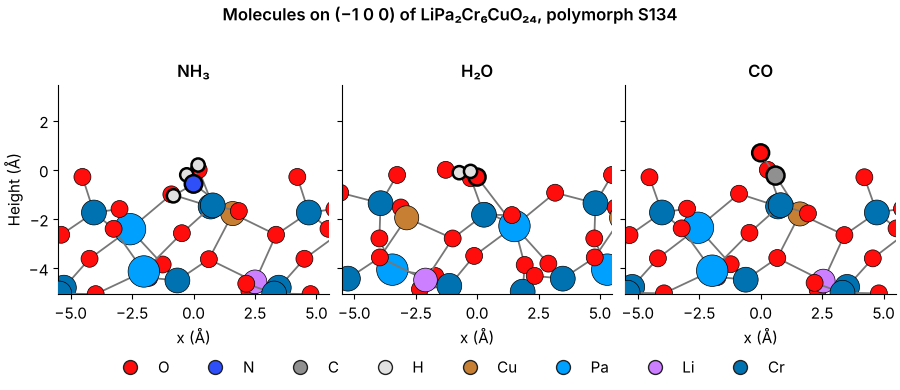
The geometries of the most strongly bound molecules in PET-MAD, seen along y, with a slice of the slab 7.2 Å deep. The molecule's atoms have heavy outlines and are drawn in front, and heights are from the face's outermost atom, which can lie outside the slice.

### Limits

These are static energies at 0 K for one molecule in each cell, with no zero-point energy or entropy. No barrier to splitting was calculated, and a search from random starts can miss the lowest site. Molecules with a spin, such as O₂, were left out, as PET-MAD has none. CO₂ was only started straight, and its lowest try stayed nearly so. Bent and bonded to the face, it might bind far more strongly. Under H₂O, split, an atom of the face moves 1.1 Å. Spin–orbit coupling is left out, though it is strong in Pa.

